# Simulated properties of K7Na7Tl7Ag7Hg8O18, polymorph F1-16

The nominal charges in K7Na7Tl7Ag7Hg8O18 are K +1, Na +1, Tl +1, Ag +1, Hg +1 and O -2. A structure search gave the polymorphs and their orderings their names. “The learned potential” is the interatomic potential of that search. Our DFT code, like VASP, is a plane-wave DFT code. These logs supplement a report on the compound, whose other calculations supply the inputs that aren't derived here.

F1-16, an ordered state, as relaxed in r²SCAN+rVV10 with no U, in fractional coordinates:
P1; a 9.106, b 10.922, c 10.929, α 71.1, β 83.1, γ 83.9
K 0.299 0.726 0.336
K 0.199 0.570 0.148
K 0.351 0.143 0.638
K 0.291 0.124 0.001
K 0.721 0.165 0.482
K 0.562 0.887 0.109
K 0.080 0.058 0.323
Na 0.745 0.089 0.164
Na 0.927 0.141 0.906
Na 0.210 0.290 0.379
Na 0.745 0.939 0.849
Na 0.877 0.704 0.023
Na 0.163 0.670 0.831
Na 0.270 0.438 0.631
Tl 0.440 0.296 0.148
Tl 0.966 0.289 0.617
Tl 0.492 0.427 0.378
Tl 0.950 0.362 0.177
Tl 0.407 0.845 0.868
Tl 0.576 0.564 0.576
Tl 0.600 0.233 0.801
Ag 0.760 0.522 0.295
Ag 0.571 0.533 0.096
Ag 0.452 0.480 0.878
Ag 0.366 0.805 0.593
Ag 0.855 0.501 0.686
Ag 0.713 0.364 0.956
Ag 0.008 0.526 0.444
Hg 0.063 0.891 0.060
Hg 0.030 0.972 0.671
Hg 0.437 0.002 0.383
Hg 0.725 0.640 0.828
Hg 0.676 0.854 0.592
Hg 0.859 0.814 0.317
Hg 0.027 0.725 0.580
Hg 0.075 0.396 0.885
O 0.275 0.839 0.089
O 0.129 0.266 0.784
O 0.631 0.731 0.974
O 0.512 0.351 0.597
O 0.897 0.245 0.055
O 0.503 0.037 0.849
O 0.031 0.525 0.987
O 0.086 0.140 0.533
O 0.459 0.230 0.370
O 0.934 0.664 0.248
O 0.805 0.972 0.370
O 0.967 0.812 0.807
O 0.196 0.278 0.178
O 0.346 0.597 0.705
O 0.492 0.091 0.172
O 0.253 0.485 0.403
O 0.849 0.942 0.042
O 0.819 0.140 0.725
K has 2 to 5 O at 2.54–3.10 Å; Na has 3 to 5 O at 2.22–2.65 Å; Tl has 2 or 3 O at 2.16–2.55 Å; Ag has 0 to 2 O at 2.17–2.31 Å; Hg has 1 or 2 O at 1.98–3.33 Å (uncounted ones from 2.58); Tl–Ag contacts of 2.69–2.72 Å; Ag–Ag contacts of 2.67 Å; Ag–Hg contacts of 2.61 Å.
By those neighbours, the K polyhedra share corners, edges and faces with one another and form a three-dimensional network; the Na polyhedra share corners, edges and faces with one another and form chains; the Tl polyhedra share corners with one another and form isolated groups; the Ag polyhedra share corners with one another and form isolated groups; the Hg polyhedra share corners with one another and form isolated groups. All the bonds between cations and anions together form isolated groups and a three-dimensional network.

A calculation below may use another cell or other axes, or relax the structure again.

## Charges and bonding of K7Na7Tl7Ag7Hg8O18 in polymorph F1-16

It is one ordered structure, in space group P1.

Bader's analysis divides space at the surfaces across which the electron density has no gradient, so that each nucleus has a basin. The basins were found in the density of all electrons, rebuilt from the projector-augmented waves, with the weights of Yu and Trinkle in critic2. The smooth valence density was then added up in them, since a grid can't resolve the cusps at the nuclei.

The cell has 54 atoms, and these vectors in Å, which fix the axes x, y and z and all fractional coordinates: a₁ = (9.1058, -0.0360, -0.0126); a₂ = (1.3566, 10.8447, -0.0086); a₃ = (1.1847, 3.4226, 10.3043). The density is that of r²SCAN+rVV10 in VASP at 600 eV, on a 2×2×2 mesh of k-points, and is tabulated on a grid of 160×192×192 points.

```
       N       E                     dE             d eps       ncg     rms          rms(c)
DAV:   1    -0.111742305246E+04   -0.11174E+04   -0.11843E+01  7704   0.168E+01    0.439E+00
DAV:   2    -0.111727804160E+04    0.14501E+00   -0.11884E+00  9872   0.621E+00    0.226E+00
DAV:   3    -0.111726951557E+04    0.85260E-02   -0.15442E-01  9904   0.203E+00    0.120E+00
DAV:   4    -0.111726671710E+04    0.27985E-02   -0.25648E-02  9136   0.866E-01    0.420E-01
DAV:   5    -0.111726611257E+04    0.60453E-03   -0.41739E-03 10088   0.323E-01    0.204E-01
DAV:   6    -0.111726608193E+04    0.30645E-04   -0.68771E-04  9584   0.127E-01    0.138E-01
DAV:   7    -0.111726594494E+04    0.13699E-03   -0.17320E-04  7296   0.613E-02    0.355E-02
DAV:   8    -0.111726592890E+04    0.16045E-04   -0.29043E-05  4152   0.383E-02
   1 F= -.11172659E+04 E0= -.11172659E+04  d E =-.399429E-57
```

This is critic2's table, with the atoms in order of atomic number. Volumes are in bohr³, each of 0.14818 Å³. The last column has the valence electrons in each basin, and the columns cp, ncp and mult, which label the sites, aren't used. Nor are Pop and Lap, the sums of the whole density and its Laplacian, which the cusps spoil.

```
* Integrated atomic properties
# Integrable properties 1 to 4
# Id   cp   ncp   Name  Z   mult     Volume            Pop             Lap          electrons
  1    1    1      O    8   --   1.15166039E+02  9.17233059E+00 -4.20513259E-01  7.12717547E+00
  2    2    2      O    8   --   1.16612544E+02  9.14126991E+00  7.92679794E+00  7.15272361E+00
  3    3    3      O    8   --   9.69911872E+01  9.16308799E+00  6.66325750E+00  7.15030594E+00
  4    4    4      O    8   --   1.05411521E+02  9.21746841E+00 -1.86276144E+00  7.21083999E+00
  5    5    5      O    8   --   1.10879622E+02  9.19888912E+00 -2.79665307E-01  7.21382740E+00
  6    6    6      O    8   --   1.14649497E+02  9.26252145E+00  9.41123224E-01  7.25500109E+00
  7    7    7      O    8   --   1.03622035E+02  9.13959097E+00  5.91917831E+00  7.13944107E+00
  8    8    8      O    8   --   1.05470682E+02  9.12237492E+00  2.36531611E-01  7.12228497E+00
  9    9    9      O    8   --   1.02804526E+02  9.19821620E+00 -6.40606601E+00  7.19774370E+00
  10   10   10     O    8   --   9.27612229E+01  9.04149622E+00 -2.61841149E-01  7.06536327E+00
  11   11   11     O    8   --   1.11144248E+02  9.08668962E+00 -9.19819907E-01  7.08633776E+00
  12   12   12     O    8   --   1.05157982E+02  9.14593816E+00  1.33507784E+00  7.10876606E+00
  13   13   13     O    8   --   1.10890275E+02  9.22346166E+00  3.17741696E-01  7.23698490E+00
  14   14   14     O    8   --   1.00245856E+02  9.15584240E+00  6.10564219E-02  7.17210621E+00
  15   15   15     O    8   --   1.07604043E+02  9.16500342E+00 -7.02947367E-01  7.16798280E+00
  16   16   16     O    8   --   1.07517713E+02  9.27515420E+00  1.76602030E-01  7.28646873E+00
  17   17   17     O    8   --   1.11043313E+02  9.19996464E+00 -4.35946810E-01  7.15726308E+00
  18   18   18     O    8   --   1.01125171E+02  9.26338614E+00  5.72238952E-01  7.20542409E+00
  19   19   19     Na   11  --   5.91425799E+01  1.01436696E+01  1.92462023E-01  6.15316149E+00
  20   20   20     Na   11  --   5.58878587E+01  1.02164655E+01  3.63889612E-01  6.16019808E+00
  21   21   21     Na   11  --   5.44363034E+01  1.00865584E+01 -6.03522672E-01  6.16350276E+00
  22   22   22     Na   11  --   5.48071453E+01  1.02229177E+01  1.19536751E+01  6.14707907E+00
  23   23   23     Na   11  --   5.58912282E+01  1.00665079E+01 -5.05662734E-02  6.14398105E+00
  24   24   24     Na   11  --   5.73218538E+01  1.01174100E+01 -6.59905296E-01  6.16331746E+00
  25   25   25     Na   11  --   5.79851344E+01  1.02543845E+01 -1.25512448E-01  6.15138793E+00
  26   26   26     K    19  --   1.40561113E+02  1.79150400E+01 -8.89030342E-02  8.20811154E+00
  27   27   27     K    19  --   1.27128530E+02  1.79323638E+01  2.49463743E-01  8.19969105E+00
  28   28   28     K    19  --   1.30878020E+02  1.78576828E+01 -3.40396842E-01  8.18644714E+00
  29   29   29     K    19  --   1.31534477E+02  1.79466569E+01 -1.76416054E-01  8.18687215E+00
  30   30   30     K    19  --   1.36934641E+02  1.77199532E+01  2.69337797E-01  8.17520526E+00
  31   31   31     K    19  --   1.30263415E+02  1.85286094E+01  1.39278016E-01  8.18284434E+00
  32   32   32     K    19  --   1.40820815E+02  1.86051258E+01  4.55642404E-01  8.18755500E+00
  33   33   33     Ag   47  --   1.64683119E+02  4.52805413E+01  2.04811288E-01  1.88549646E+01
  34   34   34     Ag   47  --   1.50165081E+02  4.52231638E+01 -5.88243299E-01  1.88139451E+01
  35   35   35     Ag   47  --   1.53626901E+02  4.53028852E+01  5.46116935E+00  1.87770637E+01
  36   36   36     Ag   47  --   1.56065277E+02  4.52161749E+01 -4.53381516E-01  1.88296693E+01
  37   37   37     Ag   47  --   1.34553535E+02  4.75490771E+01 -5.18651725E-02  1.89339793E+01
  38   38   38     Ag   47  --   1.33929943E+02  4.55537613E+01  1.43471736E+00  1.87926715E+01
  39   39   39     Ag   47  --   1.36493118E+02  4.58509629E+01  1.80064310E-01  1.86982960E+01
  40   40   40     Hg   80  --   1.79449163E+02  7.89068818E+01 -1.60838964E+00  1.93193760E+01
  41   41   41     Hg   80  --   1.69729699E+02  7.81233140E+01 -1.30625917E+00  1.92562833E+01
  42   42   42     Hg   80  --   1.99390224E+02  7.69480265E+01  2.68003378E+00  1.97977560E+01
  43   43   43     Hg   80  --   1.50998963E+02  1.37345672E+02 -7.00976331E+00  1.97283487E+01
  44   44   44     Hg   80  --   1.96142922E+02  8.09004367E+01  8.78295023E-01  2.00004519E+01
  45   45   45     Hg   80  --   1.66843608E+02  7.67915065E+01  1.32998287E+00  1.92780458E+01
  46   46   46     Hg   80  --   1.99872991E+02  7.59243999E+01  1.55751063E-01  2.00541874E+01
  47   47   47     Hg   80  --   1.50709178E+02  1.04989977E+02 -1.91121326E+01  1.92608841E+01
  48   48   48     Tl   81  --   1.45514931E+02  7.55946581E+01  9.80252273E-01  1.41533474E+01
  49   49   49     Tl   81  --   1.51582325E+02  7.44870423E+01 -8.46967022E-02  1.41850051E+01
  50   50   50     Tl   81  --   1.49930888E+02  7.74938670E+01  4.54044728E+00  1.42461999E+01
  51   51   51     Tl   81  --   1.82299402E+02  8.00846536E+01  6.38885025E-01  1.43559873E+01
  52   52   52     Tl   81  --   1.94520176E+02  8.07364796E+01 -4.05108202E+00  1.44223332E+01
  53   53   53     Tl   81  --   1.83165820E+02  7.70987235E+01 -7.40349729E+00  1.44878652E+01
  54   54   54     Tl   81  --   1.70292276E+02  7.91523107E+01 -1.25366924E+00  1.42879437E+01
------------------------------------------------------------------------------------------------
  Sum                            6.87265013E+03  1.93734055E+03  5.05557818E-11  6.17999999E+02
```

critic2 took 22.1 s, reading the grids included, with 16 threads (Intel(R) Xeon(R) Processor @ 2.80GHz).

The basins hold 618.000 of the cell's 618 valence electrons, and fill 1018.42 of its 1018.42 Å³. An atom's charge is the valence count that the calculation gives it, less the electrons N in its basin. Its radius is that of a sphere of the basin's volume.

| Site | Atoms | Fractional position | Valence | N | Charge (e) | Volume (Å³) | Radius (Å) |
| --- | --- | --- | --- | --- | --- | --- | --- |
| K1 | 1 | 0.701 0.664 0.274 | 9 | 8.208 | +0.792 | 20.83 | 1.71 |
| K2 | 1 | 0.801 0.852 0.430 | 9 | 8.200 | +0.800 | 18.84 | 1.65 |
| K3 | 1 | 0.649 0.362 0.857 | 9 | 8.186 | +0.814 | 19.39 | 1.67 |
| K4 | 1 | 0.709 0.999 0.876 | 9 | 8.187 | +0.813 | 19.49 | 1.67 |
| K5 | 1 | 0.279 0.518 0.835 | 9 | 8.175 | +0.825 | 20.29 | 1.69 |
| K6 | 1 | 0.438 0.891 0.113 | 9 | 8.183 | +0.817 | 19.30 | 1.66 |
| K7 | 1 | 0.920 0.677 0.942 | 9 | 8.188 | +0.812 | 20.87 | 1.71 |
| Na1 | 1 | 0.255 0.836 0.911 | 7 | 6.153 | +0.847 | 8.76 | 1.28 |
| Na2 | 1 | 0.073 0.094 0.859 | 7 | 6.160 | +0.840 | 8.28 | 1.26 |
| Na3 | 1 | 0.790 0.621 0.710 | 7 | 6.163 | +0.837 | 8.07 | 1.24 |
| Na4 | 1 | 0.255 0.151 0.061 | 7 | 6.147 | +0.853 | 8.12 | 1.25 |
| Na5 | 1 | 0.123 0.977 0.296 | 7 | 6.144 | +0.856 | 8.28 | 1.26 |
| Na6 | 1 | 0.837 0.169 0.330 | 7 | 6.163 | +0.837 | 8.49 | 1.27 |
| Na7 | 1 | 0.730 0.369 0.562 | 7 | 6.151 | +0.849 | 8.59 | 1.27 |
| Tl1 | 1 | 0.560 0.852 0.704 | 15 | 14.153 | +0.847 | 21.56 | 1.73 |
| Tl2 | 1 | 0.035 0.383 0.711 | 15 | 14.185 | +0.815 | 22.46 | 1.75 |
| Tl3 | 1 | 0.508 0.622 0.573 | 15 | 14.246 | +0.754 | 22.22 | 1.74 |
| Tl4 | 1 | 0.050 0.823 0.638 | 15 | 14.356 | +0.644 | 27.01 | 1.86 |
| Tl5 | 1 | 0.593 0.132 0.155 | 15 | 14.422 | +0.578 | 28.82 | 1.90 |
| Tl6 | 1 | 0.424 0.424 0.436 | 15 | 14.488 | +0.512 | 27.14 | 1.86 |
| Tl7 | 1 | 0.400 0.199 0.767 | 15 | 14.288 | +0.712 | 25.23 | 1.82 |
| Ag1 | 1 | 0.240 0.705 0.478 | 19 | 18.855 | +0.145 | 24.40 | 1.80 |
| Ag2 | 1 | 0.429 0.904 0.467 | 19 | 18.814 | +0.186 | 22.25 | 1.74 |
| Ag3 | 1 | 0.548 0.122 0.520 | 19 | 18.777 | +0.223 | 22.77 | 1.76 |
| Ag4 | 1 | 0.634 0.407 0.195 | 19 | 18.830 | +0.170 | 23.13 | 1.77 |
| Ag5 | 1 | 0.145 0.314 0.499 | 19 | 18.934 | +0.066 | 19.94 | 1.68 |
| Ag6 | 1 | 0.287 0.044 0.636 | 19 | 18.793 | +0.207 | 19.85 | 1.68 |
| Ag7 | 1 | 0.992 0.556 0.474 | 19 | 18.698 | +0.302 | 20.23 | 1.69 |
| Hg1 | 1 | 0.937 0.940 0.109 | 20 | 19.319 | +0.681 | 26.59 | 1.85 |
| Hg2 | 1 | 0.970 0.329 0.028 | 20 | 19.256 | +0.744 | 25.15 | 1.82 |
| Hg3 | 1 | 0.563 0.617 0.998 | 20 | 19.798 | +0.202 | 29.55 | 1.92 |
| Hg4 | 1 | 0.275 0.172 0.360 | 20 | 19.728 | +0.272 | 22.38 | 1.75 |
| Hg5 | 1 | 0.324 0.408 0.145 | 20 | 20.000 | 0.000 | 29.07 | 1.91 |
| Hg6 | 1 | 0.141 0.683 0.186 | 20 | 19.278 | +0.722 | 24.72 | 1.81 |
| Hg7 | 1 | 0.973 0.420 0.275 | 20 | 20.054 | -0.054 | 29.62 | 1.92 |
| Hg8 | 1 | 0.925 0.115 0.604 | 20 | 19.261 | +0.739 | 22.33 | 1.75 |
| O1 | 1 | 0.725 0.911 0.161 | 6 | 7.127 | -1.127 | 17.07 | 1.60 |
| O2 | 1 | 0.871 0.216 0.734 | 6 | 7.153 | -1.153 | 17.28 | 1.60 |
| O3 | 1 | 0.369 0.026 0.269 | 6 | 7.150 | -1.150 | 14.37 | 1.51 |
| O4 | 1 | 0.488 0.403 0.649 | 6 | 7.211 | -1.211 | 15.62 | 1.55 |
| O5 | 1 | 0.103 0.945 0.755 | 6 | 7.214 | -1.214 | 16.43 | 1.58 |
| O6 | 1 | 0.497 0.151 0.963 | 6 | 7.255 | -1.255 | 16.99 | 1.59 |
| O7 | 1 | 0.969 0.013 0.475 | 6 | 7.139 | -1.139 | 15.36 | 1.54 |
| O8 | 1 | 0.914 0.467 0.860 | 6 | 7.122 | -1.122 | 15.63 | 1.55 |
| O9 | 1 | 0.541 0.630 0.770 | 6 | 7.198 | -1.198 | 15.23 | 1.54 |
| O10 | 1 | 0.066 0.752 0.336 | 6 | 7.065 | -1.065 | 13.75 | 1.49 |
| O11 | 1 | 0.195 0.630 0.028 | 6 | 7.086 | -1.086 | 16.47 | 1.58 |
| O12 | 1 | 0.033 0.193 0.188 | 6 | 7.109 | -1.109 | 15.58 | 1.55 |
| O13 | 1 | 0.804 0.822 0.722 | 6 | 7.237 | -1.237 | 16.43 | 1.58 |
| O14 | 1 | 0.654 0.295 0.403 | 6 | 7.172 | -1.172 | 14.85 | 1.52 |
| O15 | 1 | 0.508 0.828 0.909 | 6 | 7.168 | -1.168 | 15.95 | 1.56 |
| O16 | 1 | 0.747 0.597 0.515 | 6 | 7.287 | -1.287 | 15.93 | 1.56 |
| O17 | 1 | 0.151 0.958 0.058 | 6 | 7.157 | -1.157 | 16.45 | 1.58 |
| O18 | 1 | 0.181 0.275 0.860 | 6 | 7.205 | -1.205 | 14.99 | 1.53 |

For an error bar the charges were found again in r²SCAN with lighter settings: 500 eV, a 1×1×1 mesh, a grid of 128×160×150 points and no rVV10.

```
* Integrated atomic properties
# Integrable properties 1 to 4
# Id   cp   ncp   Name  Z   mult     Volume            Pop             Lap          electrons
  1    1    1      O    8   --   1.15210917E+02  9.16264886E+00  6.19004005E-01  7.13249774E+00
  2    2    2      O    8   --   1.16312689E+02  9.11238586E+00  1.79681350E+00  7.14948190E+00
  3    3    3      O    8   --   9.65577884E+01  9.12131368E+00  1.69965130E+00  7.14943383E+00
  4    4    4      O    8   --   1.05164027E+02  9.14047168E+00  1.14127118E+00  7.19832765E+00
  5    5    5      O    8   --   1.10582267E+02  9.21773599E+00  1.59584398E-01  7.21550803E+00
  6    6    6      O    8   --   1.14308777E+02  9.21172542E+00  1.97832743E+00  7.25287929E+00
  7    7    7      O    8   --   1.03433670E+02  9.16918145E+00  1.81053616E-01  7.13721558E+00
  8    8    8      O    8   --   1.05349425E+02  9.17197060E+00  1.34424208E+00  7.12421346E+00
  9    9    9      O    8   --   1.02878851E+02  9.16582791E+00  4.63356939E+00  7.20011931E+00
  10   10   10     O    8   --   9.26524611E+01  9.01129826E+00 -4.62604438E+00  7.06304335E+00
  11   11   11     O    8   --   1.11008482E+02  9.13381912E+00  5.20515440E+00  7.08718657E+00
  12   12   12     O    8   --   1.05056569E+02  9.16664947E+00 -3.23269548E+00  7.10612119E+00
  13   13   13     O    8   --   1.11175299E+02  9.25973462E+00 -2.11818599E-01  7.25346247E+00
  14   14   14     O    8   --   1.00120034E+02  9.14250488E+00  3.07058432E-01  7.18233960E+00
  15   15   15     O    8   --   1.07643953E+02  9.15143414E+00 -1.83023909E-01  7.17043532E+00
  16   16   16     O    8   --   1.07528917E+02  9.24649960E+00 -1.38791389E+01  7.29200459E+00
  17   17   17     O    8   --   1.11026146E+02  9.13962782E+00 -1.20115097E+00  7.16176663E+00
  18   18   18     O    8   --   1.01194603E+02  9.36909999E+00  1.10496278E+00  7.21121466E+00
  19   19   19     Na   11  --   5.93184437E+01  1.00070091E+01 -2.47669610E-03  6.15259521E+00
  20   20   20     Na   11  --   5.61217335E+01  1.02058053E+01 -1.35760726E+00  6.16078333E+00
  21   21   21     Na   11  --   5.46467962E+01  1.00850650E+01  2.78698253E-02  6.16416127E+00
  22   22   22     Na   11  --   5.48636856E+01  1.01067125E+01 -1.39202949E+00  6.14694794E+00
  23   23   23     Na   11  --   5.60665913E+01  1.00153115E+01 -1.11699381E-01  6.14435460E+00
  24   24   24     Na   11  --   5.73869960E+01  1.01298398E+01  3.10642802E-01  6.16301485E+00
  25   25   25     Na   11  --   5.82548721E+01  1.00412685E+01 -4.77132169E-01  6.15170958E+00
  26   26   26     K    19  --   1.40775479E+02  1.85179535E+01  2.64035340E-01  8.20366509E+00
  27   27   27     K    19  --   1.26875562E+02  1.73960885E+01  2.05168979E-01  8.19793899E+00
  28   28   28     K    19  --   1.30994579E+02  1.79552326E+01  2.18081236E+00  8.18487684E+00
  29   29   29     K    19  --   1.31511384E+02  1.77020352E+01 -3.22292337E-01  8.18570206E+00
  30   30   30     K    19  --   1.36886363E+02  1.81372846E+01  9.56496205E-01  8.17330352E+00
  31   31   31     K    19  --   1.30434810E+02  1.84573527E+01 -4.71672006E-01  8.17971218E+00
  32   32   32     K    19  --   1.41013176E+02  1.78589347E+01  2.02202391E+00  8.18576648E+00
  33   33   33     Ag   47  --   1.64215644E+02  4.51358715E+01 -1.41951143E+00  1.88445570E+01
  34   34   34     Ag   47  --   1.50926534E+02  4.57838177E+01  5.38159331E-01  1.88267544E+01
  35   35   35     Ag   47  --   1.53850070E+02  4.54409054E+01  5.96311843E-01  1.87809458E+01
  36   36   36     Ag   47  --   1.56349675E+02  4.58970182E+01 -1.74172157E+00  1.88354315E+01
  37   37   37     Ag   47  --   1.34867625E+02  4.53814507E+01 -8.10857587E-01  1.89380563E+01
  38   38   38     Ag   47  --   1.34030077E+02  4.51002204E+01 -7.84329363E-01  1.87933511E+01
  39   39   39     Ag   47  --   1.36427373E+02  1.27199183E+02  1.30997192E+01  1.86922642E+01
  40   40   40     Hg   80  --   1.79282741E+02  7.49279160E+01  2.55971331E-01  1.93149181E+01
  41   41   41     Hg   80  --   1.69709077E+02  7.93473348E+01  4.39724798E+00  1.92561134E+01
  42   42   42     Hg   80  --   1.98490130E+02  7.84028326E+01 -4.93142140E+00  1.97843493E+01
  43   43   43     Hg   80  --   1.50962336E+02  7.72814298E+01  2.94441046E-01  1.97243031E+01
  44   44   44     Hg   80  --   1.96162398E+02  7.67755677E+01 -1.77028823E+00  2.00005327E+01
  45   45   45     Hg   80  --   1.67007653E+02  8.12783810E+01 -3.98088390E+00  1.92782622E+01
  46   46   46     Hg   80  --   1.99845387E+02  7.38700026E+01 -7.58320525E+00  2.00558477E+01
  47   47   47     Hg   80  --   1.50897311E+02  7.21720294E+01  1.93841227E-01  1.92604804E+01
  48   48   48     Tl   81  --   1.45120331E+02  7.39423348E+01 -1.64787927E+00  1.41485996E+01
  49   49   49     Tl   81  --   1.51061233E+02  7.39404517E+01  1.43997194E+00  1.41771774E+01
  50   50   50     Tl   81  --   1.49764810E+02  7.95069735E+01 -1.38780753E-01  1.42434686E+01
  51   51   51     Tl   81  --   1.83177335E+02  7.42575929E+01  7.45177222E+00  1.43730061E+01
  52   52   52     Tl   81  --   1.94739400E+02  8.44955572E+01 -2.29759244E+00  1.44236594E+01
  53   53   53     Tl   81  --   1.83084849E+02  7.87406225E+01  1.15939326E+00  1.44741928E+01
  54   54   54     Tl   81  --   1.70322798E+02  9.36921352E+01 -9.89318564E-01  1.42919485E+01
------------------------------------------------------------------------------------------------
  Sum                            6.87265013E+03  1.93427945E+03  2.85891311E-11  6.18000003E+02
```

critic2 took 15.8 s, reading the grids included, with 16 threads (AMD EPYC).

Then they were found with those settings in the hybrid HSE06.

```
       N       E                     dE             d eps       ncg     rms          rms(c)
DAV:   1    -0.210386721023E+03   -0.21039E+03   -0.70972E+00   928   0.947E+00    0.375E+00
DAV:   2    -0.210514564093E+03   -0.12784E+00   -0.91256E-01  1136   0.426E+00    0.356E+00
DAV:   3    -0.210506248714E+03    0.83154E-02   -0.93401E-02  1152   0.129E+00    0.275E+00
DAV:   4    -0.210499059067E+03    0.71896E-02   -0.12831E-02   752   0.548E-01    0.201E+00
DAV:   5    -0.210495409044E+03    0.36500E-02   -0.44055E-03   560   0.297E-01    0.148E+00
DAV:   6    -0.210493642954E+03    0.17661E-02   -0.31483E-03   496   0.217E-01    0.108E+00
DAV:   7    -0.210492732589E+03    0.91036E-03   -0.13067E-03   432   0.195E-01    0.791E-01
DAV:   8    -0.210492257254E+03    0.47533E-03   -0.10627E-03   384   0.176E-01    0.581E-01
DAV:   9    -0.210492040798E+03    0.21646E-03   -0.95323E-04   384   0.161E-01    0.427E-01
DAV:  10    -0.210491956835E+03    0.83963E-04   -0.77505E-04   384   0.151E-01    0.313E-01
DAV:  11    -0.210491939518E+03    0.17318E-04   -0.63974E-04   384   0.133E-01    0.229E-01
DAV:  12    -0.210491951129E+03   -0.11611E-04   -0.50452E-04   384   0.120E-01    0.167E-01
DAV:  13    -0.210491973711E+03   -0.22583E-04   -0.39849E-04   384   0.104E-01    0.122E-01
DAV:  14    -0.210491997801E+03   -0.24089E-04   -0.30819E-04   384   0.929E-02
   1 F= -.21049200E+03 E0= -.21049200E+03  d E =-.321572-100
```

```
* Integrated atomic properties
# Integrable properties 1 to 4
# Id   cp   ncp   Name  Z   mult     Volume            Pop             Lap          electrons
  1    1    1      O    8   --   1.16095438E+02  9.18835361E+00  5.88575249E-01  7.15812114E+00
  2    2    2      O    8   --   1.17128403E+02  9.13593321E+00  2.01117340E+00  7.17259322E+00
  3    3    3      O    8   --   9.73547162E+01  9.14824418E+00  1.52449369E+00  7.17601584E+00
  4    4    4      O    8   --   1.05917261E+02  9.16774817E+00  1.43126979E+00  7.22508174E+00
  5    5    5      O    8   --   1.11351264E+02  9.24145141E+00  2.35500415E-01  7.23883388E+00
  6    6    6      O    8   --   1.14874199E+02  9.23485749E+00  2.44056672E+00  7.27562227E+00
  7    7    7      O    8   --   1.04037371E+02  9.19298766E+00  2.54483921E-01  7.16048287E+00
  8    8    8      O    8   --   1.06025666E+02  9.19757178E+00  1.00437854E+00  7.14940685E+00
  9    9    9      O    8   --   1.03574446E+02  9.19242685E+00  5.87233812E+00  7.22618321E+00
  10   10   10     O    8   --   9.34049309E+01  9.03484189E+00 -5.25387582E+00  7.08632435E+00
  11   11   11     O    8   --   1.11876888E+02  9.16178463E+00  4.88730863E+00  7.11494786E+00
  12   12   12     O    8   --   1.05821203E+02  9.19107134E+00 -3.59199917E+00  7.13022003E+00
  13   13   13     O    8   --   1.11883087E+02  9.28615284E+00 -2.03263505E-01  7.27928486E+00
  14   14   14     O    8   --   1.01005220E+02  9.17046193E+00  2.64994240E-01  7.20968549E+00
  15   15   15     O    8   --   1.08347617E+02  9.17766142E+00 -7.39907444E-02  7.19630289E+00
  16   16   16     O    8   --   1.07928127E+02  9.26595210E+00 -1.36061826E+01  7.31081152E+00
  17   17   17     O    8   --   1.11477679E+02  9.15746739E+00 -1.13253903E+00  7.17962174E+00
  18   18   18     O    8   --   1.01967947E+02  9.39541015E+00  1.09075467E+00  7.23709673E+00
  19   19   19     Na   11  --   5.94979698E+01  1.00084500E+01 -1.37695962E-02  6.15402609E+00
  20   20   20     Na   11  --   5.63468178E+01  1.02077574E+01 -1.23174312E+00  6.16265303E+00
  21   21   21     Na   11  --   5.47580073E+01  1.00872841E+01  5.52471406E-02  6.16603243E+00
  22   22   22     Na   11  --   5.49973476E+01  1.01088202E+01 -1.26035482E+00  6.14892367E+00
  23   23   23     Na   11  --   5.63013429E+01  1.00169365E+01 -1.00126312E-01  6.14589347E+00
  24   24   24     Na   11  --   5.76197971E+01  1.01339513E+01  3.07723713E-01  6.16690184E+00
  25   25   25     Na   11  --   5.84184358E+01  1.00432462E+01 -4.83669753E-01  6.15340082E+00
  26   26   26     K    19  --   1.41190175E+02  1.85185476E+01 -2.43490463E-01  8.20448222E+00
  27   27   27     K    19  --   1.27059726E+02  1.73926333E+01  6.58375548E-02  8.19445275E+00
  28   28   28     K    19  --   1.31101970E+02  1.79531841E+01  2.23020230E+00  8.18263984E+00
  29   29   29     K    19  --   1.31759809E+02  1.76989843E+01 -2.89362592E-01  8.18293111E+00
  30   30   30     K    19  --   1.37251467E+02  1.81360228E+01  8.77932409E-01  8.17215283E+00
  31   31   31     K    19  --   1.30678361E+02  1.84538591E+01 -4.81909768E-01  8.17660543E+00
  32   32   32     K    19  --   1.41481284E+02  1.78573386E+01  2.12057786E+00  8.18465300E+00
  33   33   33     Ag   47  --   1.63795666E+02  4.51398090E+01 -2.15025400E+00  1.88482460E+01
  34   34   34     Ag   47  --   1.50522134E+02  4.57867730E+01  6.58236666E-01  1.88294382E+01
  35   35   35     Ag   47  --   1.53474431E+02  4.54419656E+01 -1.69753453E+00  1.87816393E+01
  36   36   36     Ag   47  --   1.57130571E+02  4.59230290E+01 -1.79381674E+00  1.88611492E+01
  37   37   37     Ag   47  --   1.35489443E+02  4.54031370E+01 -8.67797332E-01  1.89593059E+01
  38   38   38     Ag   47  --   1.34310016E+02  4.51171595E+01 -8.80246178E-01  1.88098352E+01
  39   39   39     Ag   47  --   1.36219270E+02  1.27206971E+02  1.41021603E+01  1.86991145E+01
  40   40   40     Hg   80  --   1.77303054E+02  7.48891323E+01 -2.52437502E-02  1.92772838E+01
  41   41   41     Hg   80  --   1.68208688E+02  7.93174065E+01  2.88957510E+00  1.92268644E+01
  42   42   42     Hg   80  --   1.96669924E+02  7.83570101E+01 -5.82472118E+00  1.97395738E+01
  43   43   43     Hg   80  --   1.49978506E+02  7.72461784E+01  7.55172585E-02  1.96893808E+01
  44   44   44     Hg   80  --   1.95657303E+02  7.67493393E+01 -1.30384279E+00  1.99751318E+01
  45   45   45     Hg   80  --   1.65392469E+02  8.12465973E+01 -3.61984855E+00  1.92474192E+01
  46   46   46     Hg   80  --   1.99106021E+02  7.38341002E+01 -7.59204737E+00  2.00207743E+01
  47   47   47     Hg   80  --   1.49445937E+02  7.21359555E+01  2.07518950E-01  1.92246442E+01
  48   48   48     Tl   81  --   1.43828437E+02  7.39000426E+01 -1.80351623E+00  1.41066521E+01
  49   49   49     Tl   81  --   1.49731663E+02  7.38970944E+01  2.23673231E+00  1.41342005E+01
  50   50   50     Tl   81  --   1.49114191E+02  7.94784135E+01 -6.95524021E-01  1.42150389E+01
  51   51   51     Tl   81  --   1.82520280E+02  7.42240717E+01  9.08612742E+00  1.43398402E+01
  52   52   52     Tl   81  --   1.94508608E+02  8.44665727E+01  6.34164202E-01  1.43954865E+01
  53   53   53     Tl   81  --   1.82505155E+02  7.87072816E+01  1.39350459E-01  1.44412976E+01
  54   54   54     Tl   81  --   1.69204393E+02  9.36550081E+01 -1.07207106E+00  1.42553011E+01
------------------------------------------------------------------------------------------------
  Sum                            6.87265013E+03  1.93428044E+03 -3.49333895E-11  6.18000003E+02
```

The error bar is the root of the sum of the squares of the two changes in each element's mean. It covers the settings and the choice between these two functionals, and not the choice of how to divide space.

| Element | First run (e) | Lighter settings (e) | HSE06 (e) | ± |
| --- | --- | --- | --- | --- |
| K | +0.810 | +0.813 | +0.815 | 0.003 |
| Na | +0.845 | +0.845 | +0.843 | 0.002 |
| Tl | +0.694 | +0.695 | +0.730 | 0.035 |
| Ag | +0.186 | +0.184 | +0.173 | 0.011 |
| Hg | +0.413 | +0.416 | +0.450 | 0.034 |
| O | -1.170 | -1.172 | -1.196 | 0.024 |

Hirshfeld's rule divides space otherwise. It shares the density at each point among the atoms in proportion to their free, neutral densities, and usually gives smaller charges. Here it was applied to the smooth valence density of the first run.

```
* Integrated atomic properties
# Integrable properties 1 to 4
# Id   cp   ncp   Name  Z   mult     Volume            Pop             Lap          electrons
  1    1    1      O    8   --   7.06009893E+01  8.48432573E+00 -1.81228126E+00  6.43763749E+00
  2    2    2      O    8   --   6.94879536E+01  8.41131932E+00 -1.87974579E+00  6.42123487E+00
  3    3    3      O    8   --   6.26611144E+01  8.43200710E+00 -1.87839587E+00  6.41816627E+00
  4    4    4      O    8   --   6.48247434E+01  8.44815541E+00 -2.04524795E+00  6.43600551E+00
  5    5    5      O    8   --   6.53918742E+01  8.43690227E+00 -1.87437892E+00  6.44940154E+00
  6    6    6      O    8   --   6.82582461E+01  8.49400610E+00 -2.00045400E+00  6.48193138E+00
  7    7    7      O    8   --   6.59582168E+01  8.43228300E+00 -1.80680726E+00  6.42981179E+00
  8    8    8      O    8   --   6.62415889E+01  8.40696644E+00 -1.85492742E+00  6.40351265E+00
  9    9    9      O    8   --   6.38627473E+01  8.44038723E+00 -2.00675558E+00  6.43519457E+00
  10   10   10     O    8   --   6.14807744E+01  8.35098979E+00 -1.78059834E+00  6.37437925E+00
  11   11   11     O    8   --   7.09513890E+01  8.44520850E+00 -1.65557462E+00  6.44415421E+00
  12   12   12     O    8   --   6.80894339E+01  8.47129642E+00 -1.67714857E+00  6.43352699E+00
  13   13   13     O    8   --   6.82619469E+01  8.46795338E+00 -1.96177468E+00  6.47680830E+00
  14   14   14     O    8   --   6.44339822E+01  8.43093623E+00 -1.78597802E+00  6.44630523E+00
  15   15   15     O    8   --   6.63815724E+01  8.44286118E+00 -1.88876931E+00  6.44219561E+00
  16   16   16     O    8   --   6.51973492E+01  8.48852444E+00 -1.97330578E+00  6.49731848E+00
  17   17   17     O    8   --   6.79207816E+01  8.46543229E+00 -1.86578926E+00  6.42259291E+00
  18   18   18     O    8   --   6.35956725E+01  8.50133658E+00 -1.97749927E+00  6.43767512E+00
  19   19   19     Na   11  --   1.16538834E+02  1.08291483E+01  1.66294962E+00  6.83498843E+00
  20   20   20     Na   11  --   1.06587451E+02  1.09019851E+01  1.66799241E+00  6.83945111E+00
  21   21   21     Na   11  --   1.00863160E+02  1.07804471E+01  1.53914179E+00  6.84840914E+00
  22   22   22     Na   11  --   1.04122884E+02  1.09309032E+01  1.78777599E+00  6.84971993E+00
  23   23   23     Na   11  --   1.04201969E+02  1.07710307E+01  1.84628646E+00  6.84578033E+00
  24   24   24     Na   11  --   1.10679774E+02  1.08385285E+01  1.70829058E+00  6.88033493E+00
  25   25   25     Na   11  --   1.07363563E+02  1.09606085E+01  1.67129737E+00  6.85081772E+00
  26   26   26     K    19  --   1.92084908E+02  1.85131848E+01  1.65382773E+00  8.79816481E+00
  27   27   27     K    19  --   1.67240648E+02  1.85251959E+01  1.80962270E+00  8.78112347E+00
  28   28   28     K    19  --   1.76058959E+02  1.84532286E+01  1.79641621E+00  8.77016008E+00
  29   29   29     K    19  --   1.79838216E+02  1.85390447E+01  1.77332549E+00  8.76844128E+00
  30   30   30     K    19  --   1.84395681E+02  1.83217622E+01  1.73563965E+00  8.76457287E+00
  31   31   31     K    19  --   1.78957975E+02  1.91148814E+01  1.84323412E+00  8.76122949E+00
  32   32   32     K    19  --   1.91262453E+02  1.91927046E+01  1.73332625E+00  8.76693928E+00
  33   33   33     Ag   47  --   1.54639172E+02  4.52716713E+01 -2.35991960E-01  1.88383329E+01
  34   34   34     Ag   47  --   1.45279777E+02  4.52382962E+01 -1.81862010E-01  1.88236382E+01
  35   35   35     Ag   47  --   1.48115953E+02  4.53404694E+01 -1.05069089E-01  1.88103048E+01
  36   36   36     Ag   47  --   1.56027445E+02  4.52809376E+01 -6.00167640E-02  1.88911189E+01
  37   37   37     Ag   47  --   1.33767732E+02  4.75272612E+01 -2.45186002E-01  1.89033945E+01
  38   38   38     Ag   47  --   1.33227289E+02  4.56087273E+01 -5.97427876E-02  1.88420710E+01
  39   39   39     Ag   47  --   1.40262008E+02  4.59758687E+01  1.01532121E-01  1.88186726E+01
  40   40   40     Hg   80  --   1.69757155E+02  7.91136136E+01  1.82663226E-01  1.95325148E+01
  41   41   41     Hg   80  --   1.70619218E+02  7.84216579E+01  4.18168334E-01  1.95596296E+01
  42   42   42     Hg   80  --   1.78433776E+02  7.68730379E+01 -1.72886129E-01  1.97278659E+01
  43   43   43     Hg   80  --   1.50699081E+02  1.37371565E+02 -5.04427258E-02  1.97577338E+01
  44   44   44     Hg   80  --   1.78205561E+02  8.07356150E+01 -3.69055010E-01  1.98378439E+01
  45   45   45     Hg   80  --   1.68844616E+02  7.71054307E+01  4.81383033E-01  1.95969290E+01
  46   46   46     Hg   80  --   1.78870605E+02  7.56917100E+01 -4.81975073E-01  1.98246421E+01
  47   47   47     Hg   80  --   1.56531173E+02  1.05290115E+02  4.15324219E-01  1.95654641E+01
  48   48   48     Tl   81  --   1.71884642E+02  7.61597455E+01  1.65326205E+00  1.47450189E+01
  49   49   49     Tl   81  --   1.74161295E+02  7.50090716E+01  1.64349010E+00  1.47347957E+01
  50   50   50     Tl   81  --   1.72628062E+02  7.80037033E+01  1.50178685E+00  1.47839137E+01
  51   51   51     Tl   81  --   1.90514380E+02  8.04939382E+01  1.39939052E+00  1.47883315E+01
  52   52   52     Tl   81  --   2.05067245E+02  8.10801450E+01  1.19096013E+00  1.47843731E+01
  53   53   53     Tl   81  --   1.94902539E+02  7.74535760E+01  1.13337848E+00  1.48564925E+01
  54   54   54     Tl   81  --   1.86414557E+02  7.95708463E+01  1.33719402E+00  1.47289322E+01
------------------------------------------------------------------------------------------------
  Sum                            6.87265013E+03  1.93734055E+03 -2.23253083E-09  6.17999999E+02
```

critic2 took 68.8 s, reading the grids included, with 16 threads (Intel(R) Xeon(R) Processor @ 2.80GHz).

| Element | Valence | Mean N | Hirshfeld charge (e) | Bader charge (e) |
| --- | --- | --- | --- | --- |
| K | 9 | 8.773 | +0.227 | +0.810 |
| Na | 7 | 6.850 | +0.150 | +0.845 |
| Tl | 15 | 14.775 | +0.225 | +0.694 |
| Ag | 19 | 18.847 | +0.153 | +0.186 |
| Hg | 20 | 19.675 | +0.325 | +0.413 |
| O | 6 | 6.438 | -0.438 | -1.170 |

The nominal charges are oxidation states that were assumed with the composition, and not calculated, so they need not be this structure's. Against them the mean Bader charges are K +0.81 for +1 (81%), Na +0.85 for +1 (85%), Tl +0.69 for +1 (69%), Ag +0.19 for +1 (19%), Hg +0.41 for +1 (41%) and O -1.17 for -2 (58%).

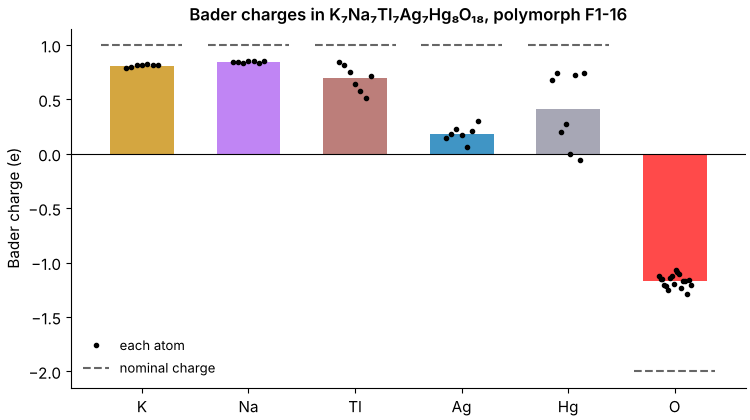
The Bader charge of each atom (dots) and each element's mean (bars), with the assumed nominal charges (dashed).

Neighbours are pairs with no third atom in the sphere that they span, and within 1.2 times either atom's nearest distance, with each distance scaled by the two covalent radii. A contact with under a fifth of the density of the densest one between the same elements is left out, as is one whose line dips twice. Along each pair's straight line the density of all electrons was interpolated, and its least value found. That lies close to the bond critical point of an unbent bond. It is low where closed shells touch, and higher where electrons are shared. Its place divides the distance into two radii.

| Pair | Distance (Å) | In the cell | Least density (e/Å³) | First radius (Å) | Second radius (Å) |
| --- | --- | --- | --- | --- | --- |
| Hg2–O12 | 1.982 | 1 | 0.951 | 1.07 | 0.91 |
| Hg1–O1 | 1.988 | 1 | 0.938 | 1.07 | 0.91 |
| Hg1–O17 | 1.988 | 1 | 0.942 | 1.07 | 0.91 |
| Hg6–O11 | 1.990 | 1 | 0.933 | 1.07 | 0.92 |
| Hg2–O8 | 2.024 | 1 | 0.856 | 1.09 | 0.93 |
| Hg6–O10 | 2.030 | 1 | 0.849 | 1.10 | 0.93 |
| Hg8–O7 | 2.042 | 1 | 0.826 | 1.10 | 0.94 |
| Hg8–O2 | 2.057 | 1 | 0.798 | 1.11 | 0.95 |
| Hg4–O3 | 2.189 | 1 | 0.585 | 1.16 | 1.03 |
| Hg3–O15 | 2.204 | 1 | 0.562 | 1.17 | 1.04 |
| Tl2–O18 | 2.159 | 1 | 0.632 | 1.14 | 1.01 |
| Tl1–O15 | 2.181 | 1 | 0.602 | 1.16 | 1.03 |
| Tl3–O16 | 2.210 | 1 | 0.551 | 1.17 | 1.04 |
| Tl1–O13 | 2.231 | 1 | 0.528 | 1.18 | 1.05 |
| Tl3–O9 | 2.238 | 1 | 0.524 | 1.19 | 1.05 |
| Tl4–O5 | 2.240 | 1 | 0.524 | 1.19 | 1.05 |
| Tl2–O8 | 2.252 | 1 | 0.515 | 1.19 | 1.06 |
| Tl7–O6 | 2.286 | 1 | 0.465 | 1.21 | 1.07 |
| Tl5–O6 | 2.288 | 1 | 0.459 | 1.21 | 1.08 |
| Tl3–O4 | 2.295 | 1 | 0.460 | 1.22 | 1.08 |
| Tl1–O9 | 2.318 | 1 | 0.447 | 1.23 | 1.09 |
| Tl7–O18 | 2.324 | 1 | 0.433 | 1.23 | 1.09 |
| Tl4–O13 | 2.325 | 1 | 0.425 | 1.23 | 1.09 |
| Tl4–O7 | 2.356 | 1 | 0.405 | 1.25 | 1.11 |
| Tl7–O4 | 2.368 | 1 | 0.384 | 1.26 | 1.11 |
| Tl6–O4 | 2.397 | 1 | 0.381 | 1.27 | 1.13 |
| Tl2–O2 | 2.425 | 1 | 0.351 | 1.29 | 1.14 |
| Tl6–O14 | 2.442 | 1 | 0.344 | 1.29 | 1.15 |
| Ag6–O5 | 2.174 | 1 | 0.516 | 1.13 | 1.04 |
| Ag3–O14 | 2.179 | 1 | 0.504 | 1.13 | 1.05 |
| Ag4–O14 | 2.218 | 1 | 0.461 | 1.15 | 1.06 |
| Ag2–O3 | 2.223 | 1 | 0.460 | 1.16 | 1.07 |
| Ag1–O10 | 2.234 | 1 | 0.443 | 1.16 | 1.07 |
| Ag7–O16 | 2.255 | 1 | 0.414 | 1.17 | 1.08 |
| Ag7–O10 | 2.312 | 1 | 0.379 | 1.20 | 1.11 |
| Tl3–Ag1 | 2.690 | 1 | 0.365 | 1.40 | 1.29 |
| Tl2–Ag7 | 2.700 | 1 | 0.359 | 1.40 | 1.30 |
| Tl2–Ag5 | 2.716 | 1 | 0.340 | 1.41 | 1.30 |
| Tl1–Ag2 | 2.824 | 1 | 0.292 | 1.47 | 1.36 |
| Tl4–Ag1 | 2.836 | 1 | 0.275 | 1.47 | 1.36 |
| Tl6–Ag5 | 2.863 | 1 | 0.245 | 1.46 | 1.40 |
| Tl7–Ag6 | 2.875 | 1 | 0.258 | 1.50 | 1.38 |
| Tl3–Ag2 | 2.941 | 1 | 0.231 | 1.53 | 1.41 |
| Tl1–Ag3 | 2.987 | 1 | 0.217 | 1.55 | 1.43 |
| Tl1–Ag6 | 3.046 | 1 | 0.189 | 1.58 | 1.46 |
| Tl6–Ag4 | 3.129 | 1 | 0.145 | 1.60 | 1.53 |
| Tl7–Ag3 | 3.204 | 1 | 0.152 | 1.67 | 1.54 |
| Tl6–Ag3 | 3.222 | 1 | 0.122 | 1.64 | 1.58 |
| Tl5–Ag4 | 3.242 | 1 | 0.131 | 1.69 | 1.56 |
| Ag5–Hg4 | 2.611 | 1 | 0.431 | 1.25 | 1.36 |
| Ag4–Hg3 | 2.661 | 1 | 0.397 | 1.28 | 1.38 |
| Ag5–Hg7 | 2.889 | 1 | 0.234 | 1.42 | 1.47 |
| Ag6–Hg4 | 2.892 | 1 | 0.239 | 1.39 | 1.50 |
| Ag4–Hg5 | 2.936 | 1 | 0.213 | 1.44 | 1.50 |
| Ag5–Hg8 | 2.994 | 1 | 0.185 | 1.47 | 1.53 |
| Ag2–Hg4 | 3.012 | 1 | 0.179 | 1.48 | 1.54 |
| Ag7–Hg7 | 3.027 | 1 | 0.188 | 1.45 | 1.57 |
| Ag3–Hg4 | 3.084 | 1 | 0.165 | 1.48 | 1.60 |
| Ag6–Hg8 | 3.319 | 1 | 0.105 | 1.63 | 1.69 |
| Ag4–Hg7 | 3.322 | 1 | 0.112 | 1.59 | 1.73 |
| Ag3–Ag6 | 2.672 | 1 | 0.317 | 1.34 | 1.34 |
| Ag5–Ag7 | 2.781 | 1 | 0.257 | 1.39 | 1.39 |
| Ag2–Ag6 | 2.887 | 1 | 0.205 | 1.44 | 1.44 |
| Ag1–Ag2 | 2.897 | 1 | 0.204 | 1.45 | 1.45 |
| Ag1–Ag7 | 2.950 | 1 | 0.167 | 1.48 | 1.48 |
| Ag2–Ag3 | 2.976 | 1 | 0.186 | 1.49 | 1.49 |
| Ag5–Ag6 | 3.036 | 1 | 0.166 | 1.52 | 1.52 |
| Hg4–Hg5 | 2.911 | 1 | 0.264 | 1.43 | 1.48 |
| Hg1–Hg6 | 3.094 | 1 | 0.161 | 1.55 | 1.55 |
| Hg2–Hg7 | 3.174 | 1 | 0.148 | 1.59 | 1.59 |
| Na6–O12 | 2.219 | 1 | 0.198 | 1.00 | 1.22 |
| Na3–O8 | 2.220 | 1 | 0.181 | 1.02 | 1.20 |
| Na6–O7 | 2.242 | 1 | 0.184 | 1.01 | 1.23 |
| Na1–O5 | 2.244 | 1 | 0.186 | 1.01 | 1.23 |
| Na2–O5 | 2.248 | 1 | 0.180 | 1.01 | 1.24 |
| Na3–O13 | 2.265 | 1 | 0.184 | 1.02 | 1.25 |
| Na6–O14 | 2.280 | 1 | 0.168 | 1.03 | 1.25 |
| Na1–O15 | 2.287 | 1 | 0.171 | 1.03 | 1.26 |
| Na3–O9 | 2.296 | 1 | 0.170 | 1.03 | 1.26 |
| Na1–O11 | 2.303 | 1 | 0.162 | 1.04 | 1.27 |
| Na3–O16 | 2.305 | 1 | 0.167 | 1.04 | 1.27 |
| Na4–O18 | 2.305 | 1 | 0.151 | 1.04 | 1.27 |
| Na2–O18 | 2.313 | 1 | 0.163 | 1.04 | 1.27 |
| Na2–O17 | 2.330 | 1 | 0.156 | 1.05 | 1.28 |
| Na7–O14 | 2.333 | 1 | 0.149 | 1.05 | 1.28 |
| Na5–O3 | 2.338 | 1 | 0.149 | 1.05 | 1.29 |
| Na7–O4 | 2.345 | 1 | 0.150 | 1.06 | 1.29 |
| Na4–O6 | 2.349 | 1 | 0.149 | 1.06 | 1.29 |
| Na5–O12 | 2.357 | 1 | 0.128 | 1.06 | 1.30 |
| Na5–O7 | 2.396 | 1 | 0.120 | 1.08 | 1.32 |
| Na7–O16 | 2.400 | 1 | 0.133 | 1.06 | 1.34 |
| Na2–O2 | 2.406 | 1 | 0.131 | 1.06 | 1.35 |
| Na4–O12 | 2.410 | 1 | 0.128 | 1.06 | 1.35 |
| Na4–O17 | 2.424 | 1 | 0.118 | 1.09 | 1.33 |
| Na7–O2 | 2.436 | 1 | 0.122 | 1.07 | 1.36 |
| Na1–O17 | 2.455 | 1 | 0.113 | 1.08 | 1.37 |
| Na5–O10 | 2.467 | 1 | 0.106 | 1.11 | 1.36 |
| Na4–O3 | 2.500 | 1 | 0.099 | 1.10 | 1.40 |
| Na5–O17 | 2.652 | 1 | 0.079 | 1.14 | 1.51 |
| Tl3–Tl6 | 3.205 | 1 | 0.145 | 1.60 | 1.60 |
| K6–O15 | 2.538 | 1 | 0.181 | 1.29 | 1.24 |
| K1–O16 | 2.565 | 1 | 0.183 | 1.28 | 1.28 |
| K6–O3 | 2.573 | 1 | 0.165 | 1.31 | 1.26 |
| K1–O1 | 2.606 | 1 | 0.161 | 1.33 | 1.28 |
| K2–O7 | 2.661 | 1 | 0.142 | 1.36 | 1.30 |
| K7–O13 | 2.663 | 1 | 0.147 | 1.33 | 1.33 |
| K3–O6 | 2.689 | 1 | 0.139 | 1.34 | 1.34 |
| K4–O6 | 2.692 | 1 | 0.137 | 1.35 | 1.35 |
| K4–O15 | 2.692 | 1 | 0.135 | 1.35 | 1.35 |
| K7–O11 | 2.696 | 1 | 0.134 | 1.35 | 1.35 |
| K6–O17 | 2.706 | 1 | 0.119 | 1.38 | 1.33 |
| K3–O4 | 2.715 | 1 | 0.127 | 1.36 | 1.36 |
| K2–O16 | 2.722 | 1 | 0.133 | 1.36 | 1.36 |
| K7–O8 | 2.729 | 1 | 0.120 | 1.36 | 1.36 |
| K5–O9 | 2.736 | 1 | 0.124 | 1.37 | 1.37 |
| K6–O1 | 2.756 | 1 | 0.106 | 1.41 | 1.35 |
| K5–O11 | 2.765 | 1 | 0.099 | 1.41 | 1.35 |
| K2–O10 | 2.772 | 1 | 0.105 | 1.41 | 1.36 |
| K3–O8 | 2.800 | 1 | 0.109 | 1.40 | 1.40 |
| K5–O18 | 2.821 | 1 | 0.105 | 1.41 | 1.41 |
| K3–O9 | 2.853 | 1 | 0.095 | 1.43 | 1.43 |
| K4–O2 | 2.861 | 1 | 0.094 | 1.43 | 1.43 |
| K6–O6 | 2.865 | 1 | 0.100 | 1.43 | 1.43 |
| K3–O2 | 2.904 | 1 | 0.079 | 1.48 | 1.42 |
| K2–O1 | 2.942 | 1 | 0.085 | 1.47 | 1.47 |
| K4–O1 | 2.950 | 1 | 0.082 | 1.48 | 1.48 |
| K4–O13 | 2.957 | 1 | 0.081 | 1.48 | 1.48 |
| K5–O4 | 3.096 | 1 | 0.062 | 1.52 | 1.58 |
| K2–O13 | 3.098 | 1 | 0.067 | 1.52 | 1.58 |
| Na5–Hg1 | 2.938 | 1 | 0.070 | 1.18 | 1.76 |
| Na2–Hg1 | 2.939 | 1 | 0.084 | 1.18 | 1.76 |
| Na5–Hg4 | 2.971 | 1 | 0.069 | 1.19 | 1.78 |
| Na6–Hg7 | 3.005 | 1 | 0.063 | 1.20 | 1.80 |
| Na4–Hg2 | 3.030 | 1 | 0.068 | 1.21 | 1.82 |
| Na6–Hg8 | 3.032 | 1 | 0.076 | 1.18 | 1.85 |
| Na7–Hg8 | 3.037 | 1 | 0.067 | 1.21 | 1.82 |
| Na2–Hg8 | 3.151 | 1 | 0.064 | 1.23 | 1.92 |
| Na4–Hg5 | 3.363 | 1 | 0.036 | 1.31 | 2.05 |
| Na7–Hg7 | 3.564 | 1 | 0.028 | 1.39 | 2.17 |
| Na2–Tl2 | 3.043 | 1 | 0.071 | 1.22 | 1.83 |
| Na3–Tl1 | 3.070 | 1 | 0.075 | 1.23 | 1.84 |
| Na3–Tl3 | 3.109 | 1 | 0.075 | 1.21 | 1.90 |
| Na7–Tl6 | 3.152 | 1 | 0.059 | 1.26 | 1.89 |
| Na6–Tl5 | 3.219 | 1 | 0.057 | 1.22 | 2.00 |
| Na4–Tl7 | 3.244 | 1 | 0.060 | 1.27 | 1.98 |
| Na7–Tl3 | 3.255 | 1 | 0.064 | 1.27 | 1.99 |
| Na2–Tl7 | 3.260 | 1 | 0.056 | 1.27 | 1.99 |
| Na7–Tl2 | 3.398 | 1 | 0.044 | 1.29 | 2.11 |
| Na6–Ag4 | 3.047 | 1 | 0.065 | 1.22 | 1.83 |
| Na2–Ag6 | 3.100 | 1 | 0.067 | 1.24 | 1.86 |
| Na5–Ag1 | 3.132 | 1 | 0.049 | 1.25 | 1.88 |
| Na7–Ag7 | 3.194 | 1 | 0.053 | 1.28 | 1.92 |
| K2–Tl4 | 3.300 | 1 | 0.068 | 1.52 | 1.78 |
| K6–Tl5 | 3.304 | 1 | 0.063 | 1.55 | 1.75 |
| K5–Tl3 | 3.322 | 1 | 0.065 | 1.53 | 1.79 |
| K4–Tl1 | 3.323 | 1 | 0.065 | 1.53 | 1.79 |
| K7–Tl4 | 3.335 | 1 | 0.065 | 1.53 | 1.80 |
| K4–Tl7 | 3.416 | 1 | 0.060 | 1.57 | 1.84 |
| K5–Tl2 | 3.416 | 1 | 0.055 | 1.57 | 1.84 |
| K3–Tl7 | 3.438 | 1 | 0.058 | 1.58 | 1.86 |
| K3–Tl5 | 3.441 | 1 | 0.058 | 1.58 | 1.86 |
| K2–Tl1 | 3.513 | 1 | 0.053 | 1.58 | 1.93 |
| K1–Tl6 | 3.744 | 1 | 0.035 | 1.68 | 2.06 |
| K5–Tl4 | 3.833 | 1 | 0.035 | 1.69 | 2.15 |
| K5–Hg5 | 3.266 | 1 | 0.075 | 1.50 | 1.76 |
| K4–Hg1 | 3.301 | 1 | 0.071 | 1.52 | 1.78 |
| K7–Hg3 | 3.353 | 1 | 0.065 | 1.54 | 1.81 |
| K4–Hg8 | 3.359 | 1 | 0.059 | 1.55 | 1.81 |
| K1–Hg7 | 3.407 | 1 | 0.066 | 1.53 | 1.87 |
| K2–Hg1 | 3.458 | 1 | 0.054 | 1.59 | 1.87 |
| K3–Hg3 | 3.579 | 1 | 0.045 | 1.61 | 1.97 |
| K1–Hg3 | 3.588 | 1 | 0.056 | 1.58 | 2.01 |
| K6–Hg6 | 3.600 | 1 | 0.038 | 1.66 | 1.94 |
| K5–Hg2 | 3.732 | 1 | 0.033 | 1.72 | 2.02 |
| K7–Hg7 | 3.843 | 1 | 0.030 | 1.73 | 2.11 |
| K7–Hg1 | 3.891 | 1 | 0.024 | 1.75 | 2.14 |
| K1–Hg6 | 4.039 | 1 | 0.021 | 1.82 | 2.22 |
| K1–Ag4 | 3.331 | 1 | 0.066 | 1.57 | 1.77 |
| K2–Ag2 | 3.361 | 1 | 0.058 | 1.58 | 1.78 |
| K2–Ag7 | 3.402 | 1 | 0.054 | 1.60 | 1.80 |
| K5–Ag1 | 3.804 | 1 | 0.034 | 1.71 | 2.09 |
| K2–Ag3 | 3.837 | 1 | 0.031 | 1.73 | 2.11 |
| K3–Ag4 | 3.869 | 1 | 0.031 | 1.74 | 2.13 |
| Na4–Na5 | 2.890 | 1 | 0.033 | 1.45 | 1.45 |
| Na1–Na2 | 3.014 | 1 | 0.043 | 1.51 | 1.51 |
| Na2–Na4 | 3.152 | 1 | 0.042 | 1.67 | 1.48 |
| Na5–Na6 | 3.210 | 1 | 0.045 | 1.38 | 1.83 |
| K6–Na4 | 3.028 | 1 | 0.034 | 1.70 | 1.33 |
| K3–Na3 | 3.120 | 1 | 0.031 | 1.75 | 1.37 |
| K6–Na1 | 3.148 | 1 | 0.033 | 1.76 | 1.39 |
| K7–Na3 | 3.160 | 1 | 0.035 | 1.77 | 1.39 |
| K3–Na7 | 3.204 | 1 | 0.028 | 1.79 | 1.41 |
| K2–Na3 | 3.280 | 1 | 0.031 | 1.80 | 1.48 |
| K2–Na6 | 3.323 | 1 | 0.029 | 1.86 | 1.46 |
| K2–Na5 | 3.373 | 1 | 0.025 | 1.89 | 1.48 |
| K4–Na2 | 3.561 | 1 | 0.022 | 1.96 | 1.60 |
| K1–K2 | 3.317 | 1 | 0.035 | 1.66 | 1.66 |
| K4–K6 | 3.392 | 1 | 0.031 | 1.70 | 1.70 |
| K1–K6 | 3.409 | 1 | 0.027 | 1.70 | 1.70 |
| K3–K5 | 3.587 | 1 | 0.020 | 1.79 | 1.79 |
| K4–K7 | 3.694 | 1 | 0.018 | 1.85 | 1.85 |
| K5–K7 | 3.764 | 1 | 0.018 | 1.88 | 1.88 |
| K1–K7 | 3.920 | 1 | 0.012 | 1.96 | 1.96 |

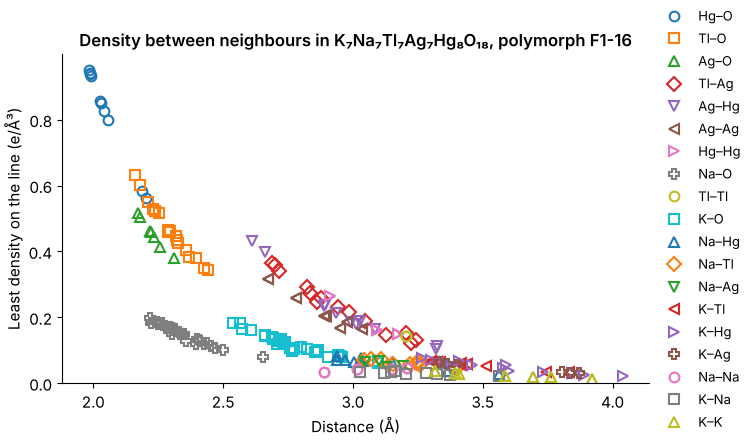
The least electron density on the straight line between each pair of neighbours, against their distance.

This is the density in e/Å³ along the densest contact of each pair of elements, against the share of the way from the first atom to the second.

| Share | Hg–O, 1.98 Å | Tl–O, 2.16 Å | Ag–O, 2.17 Å | Tl–Ag, 2.69 Å | Ag–Hg, 2.61 Å | Ag–Ag, 2.67 Å | Hg–Hg, 2.91 Å | Na–O, 2.22 Å | Tl–Tl, 3.21 Å | K–O, 2.56 Å | Na–Hg, 2.94 Å | Na–Tl, 3.07 Å | Na–Ag, 3.10 Å | K–Tl, 3.30 Å | K–Hg, 3.27 Å | K–Ag, 3.33 Å | Na–Na, 3.21 Å | K–Na, 3.16 Å | K–K, 3.32 Å |
| --- | --- | --- | --- | --- | --- | --- | --- | --- | --- | --- | --- | --- | --- | --- | --- | --- | --- | --- | --- |
| 0.15 | 83.1 | 55 | 24.1 | 24.8 | 17.4 | 16.7 | 19.2 | 12.7 | 15.2 | 5.27 | 5.59 | 4.79 | 4.62 | 3.88 | 3.91 | 3.82 | 4.07 | 4.07 | 3.87 |
| 0.20 | 25.8 | 20.6 | 15 | 10.8 | 9.86 | 9.21 | 8.12 | 5.47 | 5.74 | 3.66 | 1.76 | 1.43 | 1.36 | 2.25 | 2.31 | 2.19 | 1.15 | 2.51 | 2.23 |
| 0.25 | 13.3 | 10.8 | 8.78 | 4.67 | 4.49 | 4.11 | 3.37 | 2.28 | 2.15 | 2.38 | 0.573 | 0.446 | 0.422 | 1.05 | 1.09 | 1.01 | 0.342 | 1.24 | 1.03 |
| 0.30 | 7.17 | 5.48 | 4.45 | 2.08 | 1.99 | 1.81 | 1.47 | 0.964 | 0.895 | 1.34 | 0.21 | 0.165 | 0.153 | 0.449 | 0.478 | 0.434 | 0.119 | 0.552 | 0.437 |
| 0.35 | 3.8 | 2.75 | 2.19 | 1.05 | 0.977 | 0.879 | 0.72 | 0.44 | 0.434 | 0.709 | 0.104 | 0.0877 | 0.079 | 0.194 | 0.209 | 0.188 | 0.0596 | 0.24 | 0.183 |
| 0.40 | 2.11 | 1.46 | 1.14 | 0.623 | 0.584 | 0.502 | 0.411 | 0.244 | 0.246 | 0.378 | 0.0836 | 0.0748 | 0.0666 | 0.0972 | 0.106 | 0.0944 | 0.0466 | 0.111 | 0.0818 |
| 0.45 | 1.33 | 0.89 | 0.687 | 0.439 | 0.449 | 0.355 | 0.29 | 0.198 | 0.167 | 0.227 | 0.0992 | 0.0847 | 0.0752 | 0.0688 | 0.0757 | 0.0668 | 0.0457 | 0.0593 | 0.0445 |
| 0.50 | 1.02 | 0.668 | 0.529 | 0.37 | 0.439 | 0.317 | 0.265 | 0.233 | 0.145 | 0.183 | 0.14 | 0.11 | 0.0965 | 0.0756 | 0.0851 | 0.0714 | 0.0472 | 0.0405 | 0.0354 |
| 0.55 | 0.954 | 0.64 | 0.537 | 0.383 | 0.524 | 0.357 | 0.308 | 0.338 | 0.164 | 0.211 | 0.217 | 0.158 | 0.137 | 0.111 | 0.128 | 0.1 | 0.0491 | 0.0355 | 0.0452 |
| 0.60 | 1.08 | 0.757 | 0.675 | 0.505 | 0.748 | 0.504 | 0.444 | 0.529 | 0.24 | 0.309 | 0.364 | 0.258 | 0.216 | 0.19 | 0.221 | 0.165 | 0.0527 | 0.0389 | 0.0841 |
| 0.65 | 1.4 | 1.05 | 0.973 | 0.853 | 1.25 | 0.877 | 0.759 | 0.869 | 0.427 | 0.505 | 0.679 | 0.485 | 0.394 | 0.362 | 0.417 | 0.302 | 0.0665 | 0.0579 | 0.188 |
| 0.70 | 1.96 | 1.59 | 1.51 | 1.75 | 2.41 | 1.79 | 1.5 | 1.46 | 0.889 | 0.887 | 1.41 | 1.05 | 0.851 | 0.772 | 0.869 | 0.636 | 0.125 | 0.129 | 0.446 |
| 0.75 | 2.82 | 2.48 | 2.39 | 4 | 5.2 | 4.06 | 3.35 | 2.45 | 2.14 | 1.61 | 3.25 | 2.58 | 2.11 | 1.87 | 2.03 | 1.54 | 0.344 | 0.376 | 1.04 |
| 0.80 | 4.04 | 3.84 | 3.76 | 9.09 | 11.4 | 9.09 | 8.07 | 4.02 | 5.74 | 2.9 | 7.94 | 6.8 | 5.61 | 5.1 | 5.29 | 4.21 | 1.15 | 1.24 | 2.24 |
| 0.85 | 5.58 | 5.64 | 5.58 | 16.7 | 26.6 | 16.6 | 19.2 | 6.18 | 15.2 | 4.98 | 18.8 | 17.2 | 13.2 | 13.9 | 13.9 | 11 | 4.07 | 4.31 | 3.88 |

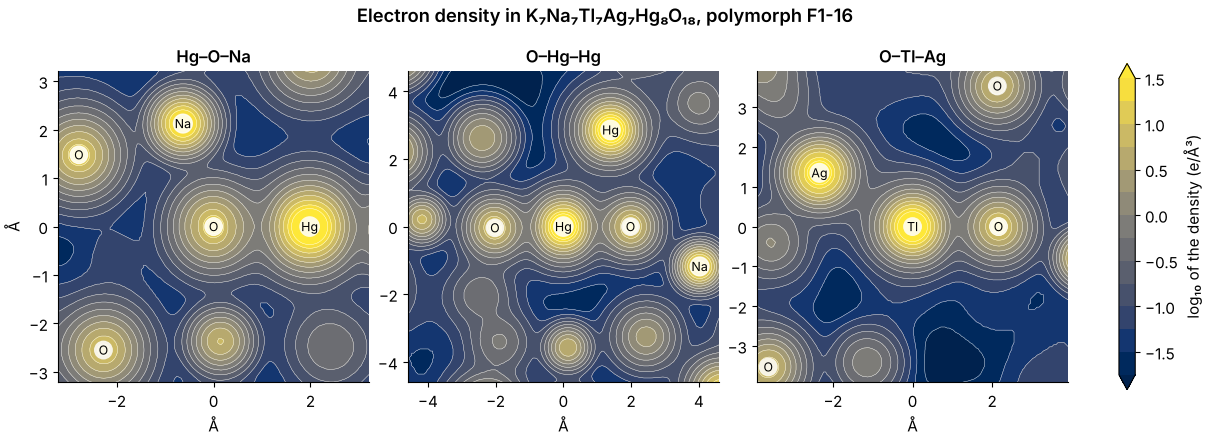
The density of all electrons in planes through Hg–O–Na, O–Hg–Hg and O–Tl–Ag, with contours a quarter of a decade apart. Atoms within 0.35 Å of a plane are labelled.

The electron localisation function, ELF, is near 1 where electrons pair, 0.5 in a uniform gas, and near 0 between closed shells. It was found from the smooth valence orbitals on a grid of 56×70×70 points, so it is only qualitative near a nucleus, and means nothing inside the cores. These are its values along the same lines.

| Share | Hg–O | Tl–O | Ag–O | Tl–Ag | Ag–Hg | Ag–Ag | Hg–Hg | Na–O | Tl–Tl | K–O | Na–Hg | Na–Tl | Na–Ag | K–Tl | K–Hg | K–Ag | Na–Na | K–Na | K–K |
| --- | --- | --- | --- | --- | --- | --- | --- | --- | --- | --- | --- | --- | --- | --- | --- | --- | --- | --- | --- |
| 0.25 | 0.56 | 0.17 | 0.61 | 0.17 | 0.56 | 0.56 | 0.52 | 0.30 | 0.27 | 0.87 | 0.29 | 0.23 | 0.24 | 0.85 | 0.85 | 0.84 | 0.22 | 0.86 | 0.85 |
| 0.30 | 0.51 | 0.14 | 0.55 | 0.29 | 0.43 | 0.44 | 0.42 | 0.29 | 0.37 | 0.84 | 0.09 | 0.05 | 0.05 | 0.70 | 0.72 | 0.69 | 0.04 | 0.76 | 0.73 |
| 0.35 | 0.42 | 0.20 | 0.42 | 0.39 | 0.28 | 0.30 | 0.32 | 0.14 | 0.33 | 0.70 | 0.02 | 0.02 | 0.02 | 0.31 | 0.35 | 0.31 | 0.01 | 0.47 | 0.42 |
| 0.40 | 0.32 | 0.27 | 0.26 | 0.40 | 0.20 | 0.22 | 0.24 | 0.04 | 0.22 | 0.35 | 0.03 | 0.03 | 0.03 | 0.06 | 0.07 | 0.07 | 0.01 | 0.14 | 0.10 |
| 0.45 | 0.26 | 0.28 | 0.14 | 0.33 | 0.23 | 0.19 | 0.19 | 0.03 | 0.14 | 0.11 | 0.09 | 0.05 | 0.07 | 0.03 | 0.03 | 0.03 | 0.02 | 0.03 | 0.02 |
| 0.50 | 0.25 | 0.25 | 0.13 | 0.27 | 0.29 | 0.19 | 0.20 | 0.17 | 0.11 | 0.05 | 0.17 | 0.09 | 0.11 | 0.05 | 0.07 | 0.07 | 0.03 | 0.02 | 0.01 |
| 0.55 | 0.35 | 0.29 | 0.24 | 0.21 | 0.33 | 0.20 | 0.26 | 0.51 | 0.13 | 0.15 | 0.24 | 0.13 | 0.13 | 0.15 | 0.21 | 0.16 | 0.02 | 0.01 | 0.02 |
| 0.60 | 0.54 | 0.47 | 0.48 | 0.20 | 0.35 | 0.23 | 0.32 | 0.75 | 0.21 | 0.42 | 0.28 | 0.19 | 0.15 | 0.25 | 0.32 | 0.23 | 0.02 | 0.01 | 0.12 |
| 0.65 | 0.70 | 0.68 | 0.70 | 0.27 | 0.38 | 0.30 | 0.36 | 0.84 | 0.32 | 0.70 | 0.34 | 0.29 | 0.21 | 0.34 | 0.36 | 0.27 | 0.01 | 0.01 | 0.45 |
| 0.70 | 0.75 | 0.79 | 0.80 | 0.41 | 0.44 | 0.42 | 0.42 | 0.88 | 0.36 | 0.82 | 0.43 | 0.31 | 0.32 | 0.38 | 0.40 | 0.34 | 0.03 | 0.06 | 0.75 |
| 0.75 | 0.72 | 0.80 | 0.80 | 0.55 | 0.51 | 0.54 | 0.51 | 0.88 | 0.26 | 0.86 | 0.52 | 0.22 | 0.49 | 0.29 | 0.48 | 0.45 | 0.19 | 0.25 | 0.85 |

| Pair | Mean ELF where the density is least |
| --- | --- |
| Hg–O | 0.29 |
| Tl–O | 0.20 |
| Ag–O | 0.14 |
| Tl–Ag | 0.18 |
| Ag–Hg | 0.15 |
| Ag–Ag | 0.14 |
| Hg–Hg | 0.13 |
| Na–O | 0.03 |
| Tl–Tl | 0.11 |
| K–O | 0.04 |
| Na–Hg | 0.02 |
| Na–Tl | 0.02 |
| Na–Ag | 0.02 |
| K–Tl | 0.02 |
| K–Hg | 0.02 |
| K–Ag | 0.03 |
| Na–Na | 0.02 |
| K–Na | 0.01 |
| K–K | 0.01 |

Its maxima above 0.6 that lie over 0.45 Å from every nucleus mark bonding pairs, lone pairs, or the closed outer shell of an anion or a cation. One this close to a heavy atom can lie inside its core. In a void with almost no density the function is unreliable. Those over 0.5 Å beyond the nearest atom's covalent radius aren't listed. This is the highest beside each site.

| Nearest site | ELF | Fractional position | Distance (Å) | Next nearest | Its distance (Å) |
| --- | --- | --- | --- | --- | --- |
| O12 | 0.88 | 0.982 0.186 0.229 | 0.60 | Na6 | 1.62 |
| K1 | 0.88 | 0.696 0.600 0.314 | 0.70 | O16 | 2.28 |
| K3 | 0.88 | 0.571 0.371 0.857 | 0.70 | O4 | 2.38 |
| O2 | 0.88 | 0.821 0.257 0.714 | 0.60 | Na7 | 1.92 |
| K7 | 0.88 | 0.982 0.671 0.900 | 0.70 | O11 | 2.42 |
| K4 | 0.88 | 0.661 0.971 0.929 | 0.69 | O15 | 2.29 |
| K2 | 0.88 | 0.857 0.829 0.471 | 0.69 | O7 | 2.38 |
| K5 | 0.88 | 0.304 0.571 0.843 | 0.69 | O9 | 2.31 |
| K6 | 0.88 | 0.411 0.929 0.057 | 0.67 | O15 | 2.29 |
| O7 | 0.88 | 0.018 0.043 0.443 | 0.59 | Na5 | 2.07 |
| O8 | 0.88 | 0.946 0.514 0.857 | 0.62 | Na3 | 2.19 |
| O11 | 0.88 | 0.232 0.671 0.000 | 0.59 | Na1 | 1.77 |
| O1 | 0.88 | 0.732 0.871 0.214 | 0.61 | Hg1 | 2.16 |
| O15 | 0.87 | 0.554 0.857 0.929 | 0.65 | K4 | 2.12 |
| O17 | 0.87 | 0.161 0.986 0.000 | 0.61 | Na2 | 1.81 |
| O3 | 0.87 | 0.321 0.014 0.243 | 0.59 | Na5 | 1.89 |
| O14 | 0.87 | 0.696 0.314 0.429 | 0.59 | Na7 | 1.81 |
| O9 | 0.87 | 0.607 0.614 0.771 | 0.61 | Na3 | 1.73 |
| O4 | 0.87 | 0.554 0.386 0.643 | 0.61 | Na7 | 1.77 |
| O10 | 0.87 | 0.036 0.800 0.314 | 0.56 | Na5 | 2.12 |
| O13 | 0.87 | 0.804 0.771 0.771 | 0.64 | Na3 | 1.99 |
| O18 | 0.87 | 0.214 0.314 0.871 | 0.61 | K5 | 2.27 |
| O16 | 0.86 | 0.750 0.629 0.457 | 0.62 | K1 | 2.00 |
| O5 | 0.86 | 0.143 0.914 0.800 | 0.62 | Na1 | 1.62 |
| O6 | 0.86 | 0.554 0.129 0.943 | 0.60 | K4 | 2.12 |
| Ag6 | 0.63 | 0.268 0.000 0.657 | 0.51 | O5 | 1.79 |
| Ag2 | 0.63 | 0.446 0.943 0.429 | 0.52 | O3 | 1.85 |
| Ag7 | 0.63 | 0.946 0.571 0.500 | 0.53 | O16 | 1.80 |
| Ag3 | 0.63 | 0.571 0.143 0.471 | 0.53 | O14 | 1.81 |
| Ag4 | 0.63 | 0.607 0.400 0.243 | 0.54 | O14 | 1.82 |
| Ag1 | 0.62 | 0.232 0.729 0.429 | 0.52 | O10 | 1.86 |
| Ag5 | 0.62 | 0.196 0.286 0.500 | 0.53 | Hg4 | 2.28 |
| Hg1 | 0.61 | 0.982 0.914 0.129 | 0.50 | O17 | 1.70 |
| Hg3 | 0.61 | 0.536 0.657 0.000 | 0.48 | O15 | 1.81 |
| Hg2 | 0.61 | 0.000 0.343 0.986 | 0.50 | O8 | 1.76 |
| Hg4 | 0.61 | 0.304 0.143 0.343 | 0.46 | O3 | 1.74 |
| Hg6 | 0.61 | 0.125 0.729 0.186 | 0.50 | O10 | 1.75 |
| Hg8 | 0.61 | 0.946 0.129 0.557 | 0.51 | O7 | 1.75 |
| Hg5 | 0.60 | 0.286 0.443 0.129 | 0.49 | O11 | 2.09 |

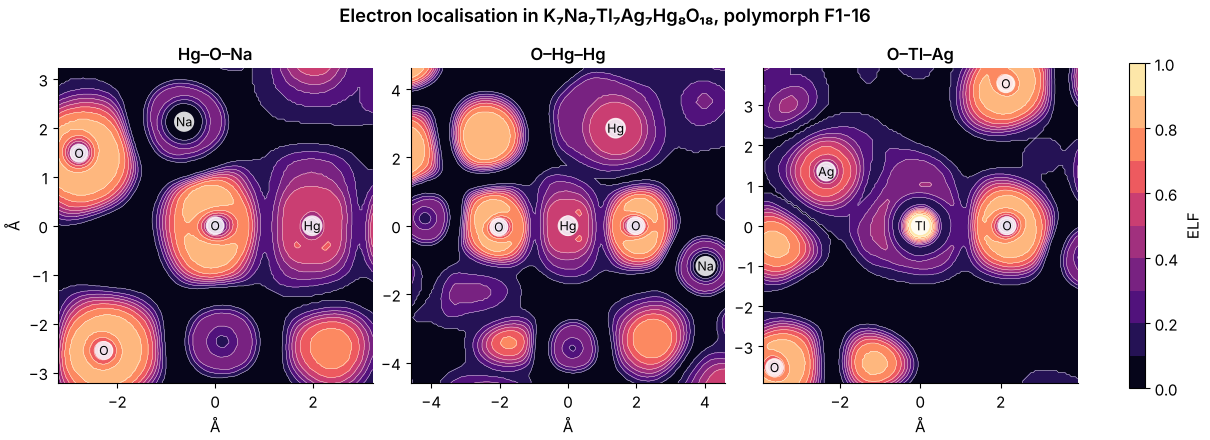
The electron localisation function of the valence electrons in planes through Hg–O–Na, O–Hg–Hg and O–Tl–Ag. Atoms within 0.35 Å of a plane are labelled, and values inside their cores mean nothing. Any specks or ragged edges where the density is low are numerical noise.

VASP averages an electron's electrostatic energy in the smooth density over a small sphere round each nucleus. Between atoms of one element, a lower energy tends to bind the core electrons more tightly. It isn't a core level, which also feels exchange and correlation, and the true shape of the atom's own shells inside its sphere. So calculated core levels can split by more or less. These are VASP's values in eV, with the atoms in order of atomic number.

```
 average (electrostatic) potential at core
       1-120.1589       2-120.0620       3-120.0263       4-119.5056       5-119.3768
       6-119.0005       7-119.8505       8-120.4538       9-119.4820      10-120.8501
      11-120.1106      12-119.8607      13-119.0533      14-119.8805      15-119.4738
      16-119.2476      17-119.8224      18-119.6065      19 -49.1426      20 -49.4316
      21 -49.2331      22 -49.1567      23 -49.7884      24 -49.5890      25 -49.4773
      26 -83.2651      27 -82.8179      28 -82.4472      29 -82.4500      30 -82.8819
      31 -82.4044      32 -83.0508      33 -96.1004      34 -96.2274      35 -96.0774
      36 -95.9255      37 -96.6796      38 -96.0977      39 -95.9409      40 -98.1442
      41 -97.7337      42 -96.9863      43 -97.4380      44 -97.1015      45 -98.0360
      46 -97.5173      47 -97.5080      48 -54.9981      49 -55.3788      50 -55.0407
      51 -54.6922      52 -54.8714      53 -55.2798      54 -54.7575
```

| Site | Energy at the core (eV) | Below the element's mean (eV) | Madelung potential of the Bader charges (V) | Of the nominal charges (V) |
| --- | --- | --- | --- | --- |
| K1 | -83.265 | +0.51 | -4.87 | -5.05 |
| K2 | -82.818 | +0.06 | -6.51 | -10.68 |
| K3 | -82.447 | -0.31 | -8.19 | -14.26 |
| K4 | -82.450 | -0.31 | -8.17 | -16.37 |
| K5 | -82.882 | +0.12 | -7.42 | -11.29 |
| K6 | -82.404 | -0.36 | -8.55 | -15.37 |
| K7 | -83.051 | +0.29 | -6.63 | -11.84 |
| Na1 | -49.143 | -0.26 | -10.35 | -18.44 |
| Na2 | -49.432 | +0.03 | -9.96 | -18.99 |
| Na3 | -49.233 | -0.17 | -10.21 | -17.70 |
| Na4 | -49.157 | -0.25 | -11.48 | -19.37 |
| Na5 | -49.788 | +0.39 | -10.14 | -15.88 |
| Na6 | -49.589 | +0.19 | -8.42 | -9.89 |
| Na7 | -49.477 | +0.07 | -9.21 | -11.87 |
| Tl1 | -54.998 | 0.00 | -9.12 | -13.18 |
| Tl2 | -55.379 | +0.38 | -7.92 | -11.89 |
| Tl3 | -55.041 | +0.04 | -7.61 | -10.33 |
| Tl4 | -54.692 | -0.31 | -7.66 | -13.56 |
| Tl5 | -54.871 | -0.13 | -6.62 | -11.27 |
| Tl6 | -55.280 | +0.28 | -3.61 | -0.10 |
| Tl7 | -54.758 | -0.25 | -8.34 | -13.62 |
| Ag1 | -96.100 | -0.05 | +0.22 | -2.68 |
| Ag2 | -96.227 | +0.08 | -0.49 | -2.10 |
| Ag3 | -96.077 | -0.07 | -1.13 | -1.66 |
| Ag4 | -95.925 | -0.22 | -0.67 | +0.09 |
| Ag5 | -96.680 | +0.53 | +1.94 | +5.04 |
| Ag6 | -96.098 | -0.05 | -1.19 | -2.73 |
| Ag7 | -95.941 | -0.21 | -2.26 | -3.79 |
| Hg1 | -98.144 | +0.59 | -8.13 | -18.95 |
| Hg2 | -97.734 | +0.18 | -9.04 | -15.67 |
| Hg3 | -96.986 | -0.57 | -3.64 | -9.50 |
| Hg4 | -97.438 | -0.12 | -2.98 | -0.37 |
| Hg5 | -97.102 | -0.46 | – | -0.75 |
| Hg6 | -98.036 | +0.48 | -7.83 | -11.58 |
| Hg7 | -97.517 | -0.04 | +1.43 | +1.32 |
| Hg8 | -97.508 | -0.05 | -9.14 | -14.16 |
| O1 | -120.159 | +0.39 | +10.21 | +13.35 |
| O2 | -120.062 | +0.29 | +10.64 | +13.64 |
| O3 | -120.026 | +0.26 | +9.33 | +18.24 |
| O4 | -119.506 | -0.26 | +10.27 | +16.12 |
| O5 | -119.377 | -0.39 | +10.05 | +13.85 |
| O6 | -119.001 | -0.77 | +9.44 | +10.79 |
| O7 | -119.850 | +0.08 | +10.09 | +15.99 |
| O8 | -120.454 | +0.69 | +10.69 | +13.85 |
| O9 | -119.482 | -0.29 | +9.46 | +13.16 |
| O10 | -120.850 | +1.08 | +9.95 | +18.45 |
| O11 | -120.111 | +0.34 | +9.66 | +16.97 |
| O12 | -119.861 | +0.09 | +9.94 | +16.33 |
| O13 | -119.053 | -0.71 | +9.94 | +11.29 |
| O14 | -119.880 | +0.11 | +10.93 | +24.36 |
| O15 | -119.474 | -0.29 | +9.12 | +12.11 |
| O16 | -119.248 | -0.52 | +12.27 | +18.17 |
| O17 | -119.822 | +0.05 | +10.28 | +10.25 |
| O18 | -119.606 | -0.16 | +10.25 | +12.08 |

The Madelung potentials are Ewald sums over point charges at the other nuclei. A higher one binds electrons more tightly, but it leaves out the atom's own charge and the shapes of its neighbours, so it need not follow small shifts. Their energy, E = ½ Σ qV, is -3.50 eV per atom with the Bader charges and -8.21 with the nominal ones.

## Thermal expansion and heat capacity of polymorph F1-16

The phonons here are calculated in the learned interatomic potential that was used for the structure search.

A harmonic crystal doesn't expand. A real one does because its frequencies change with strain, so that straining it can lower the phonons' free energy at the cost of some elastic energy. Two routes are taken. The first expands to first order about the static structure, which gives every direction. The second finds the least of the free energy over several volumes, which also gives the bulk modulus against temperature, but it keeps the static shape of the cell at each volume. Neither includes the change of frequency that the phonons' own amplitudes bring.

### Polymorph F1-16

The structure (P1, 54 atoms) was taken from DFT and relaxed again in the learned potential, since phonons need a structure at rest in the forces that are used. Its volume went from 18.860 to 18.860 Å³ per atom, a change of 0.0%, and the furthest that an atom moved within the cell was 0.253 Å. The conventional cell is then a = 9.179, b = 10.926 and c = 10.856 Å, with α = 71.1°, β = 82.6° and γ = 83.5°.

The force constants come from moving each of the 54 atoms of the primitive cell by ±0.02 Å along three axes, in a supercell of 2268 atoms whose shortest repeat is 37.2 Å. On a mesh of 8×6×6 wave vectors, which avoids Γ, the frequencies reach 18.76 THz and average 5.62 THz. The lowest is 0.12 THz, so none is imaginary.

The mesh's modes are spread as follows, per atom of the crystal. Each mode is divided among the elements by their shares of its kinetic energy.

| Frequency (THz) | All | O | Na | K | Ag | Hg | Tl |
| --- | --- | --- | --- | --- | --- | --- | --- |
| 0.00 to 0.63 | 0.0314 | 0.0012 | 0.0006 | 0.0015 | 0.0068 | 0.0152 | 0.0060 |
| 0.63 to 1.25 | 0.2206 | 0.0081 | 0.0036 | 0.0091 | 0.0518 | 0.0992 | 0.0487 |
| 1.25 to 1.88 | 0.3436 | 0.0137 | 0.0049 | 0.0159 | 0.0742 | 0.1415 | 0.0934 |
| 1.88 to 2.50 | 0.2962 | 0.0119 | 0.0047 | 0.0301 | 0.0739 | 0.0834 | 0.0923 |
| 2.50 to 3.13 | 0.2251 | 0.0109 | 0.0085 | 0.0588 | 0.0544 | 0.0468 | 0.0458 |
| 3.13 to 3.75 | 0.2043 | 0.0148 | 0.0147 | 0.0721 | 0.0453 | 0.0162 | 0.0411 |
| 3.75 to 4.38 | 0.1959 | 0.0227 | 0.0328 | 0.0855 | 0.0223 | 0.0090 | 0.0234 |
| 4.38 to 5.00 | 0.1921 | 0.0329 | 0.0524 | 0.0557 | 0.0280 | 0.0094 | 0.0137 |
| 5.00 to 5.63 | 0.1114 | 0.0278 | 0.0472 | 0.0252 | 0.0045 | 0.0028 | 0.0039 |
| 5.63 to 6.25 | 0.1224 | 0.0337 | 0.0496 | 0.0150 | 0.0147 | 0.0043 | 0.0050 |
| 6.25 to 6.88 | 0.1188 | 0.0602 | 0.0416 | 0.0095 | 0.0023 | 0.0024 | 0.0028 |
| 6.88 to 7.50 | 0.0814 | 0.0447 | 0.0295 | 0.0042 | 0.0009 | 0.0009 | 0.0013 |
| 7.50 to 8.13 | 0.1161 | 0.0748 | 0.0351 | 0.0025 | 0.0010 | 0.0010 | 0.0017 |
| 8.13 to 8.75 | 0.0853 | 0.0679 | 0.0141 | 0.0010 | 0.0007 | 0.0005 | 0.0012 |
| 8.75 to 9.38 | 0.1179 | 0.0948 | 0.0178 | 0.0006 | 0.0028 | 0.0005 | 0.0014 |
| 9.38 to 10.00 | 0.0827 | 0.0610 | 0.0187 | 0.0007 | 0.0013 | 0.0003 | 0.0007 |
| 10.00 to 10.63 | 0.0709 | 0.0601 | 0.0074 | 0.0004 | 0.0012 | 0.0005 | 0.0013 |
| 10.63 to 11.26 | 0.0322 | 0.0291 | 0.0011 | 0.0001 | 0.0011 | 0.0003 | 0.0004 |
| 11.26 to 11.88 | 0.0606 | 0.0557 | 0.0022 | 0.0002 | 0.0010 | 0.0003 | 0.0012 |
| 11.88 to 12.51 | 0.0350 | 0.0329 | 0.0006 | 0.0001 | 0.0003 | 0.0002 | 0.0009 |
| 12.51 to 13.13 | 0.0185 | 0.0174 | 0.0004 | 0.0001 | 0.0001 | 0.0002 | 0.0005 |
| 13.13 to 13.76 | 0.0341 | 0.0319 | 0.0006 | 0.0002 | 0.0002 | 0.0007 | 0.0005 |
| 13.76 to 14.38 | 0.0358 | 0.0342 | 0.0002 | 0.0002 | 0.0001 | 0.0001 | 0.0010 |
| 14.38 to 15.01 | 0.0383 | 0.0371 | 0.0003 | 0.0000 | 0.0001 | 0.0002 | 0.0007 |
| 15.63 to 16.26 | 0.0185 | 0.0182 | 0.0000 | 0.0000 | 0.0000 | 0.0003 | 0.0000 |
| 16.26 to 16.88 | 0.0185 | 0.0167 | 0.0000 | 0.0000 | 0.0000 | 0.0017 | 0.0000 |
| 16.88 to 17.51 | 0.0426 | 0.0410 | 0.0002 | 0.0000 | 0.0000 | 0.0013 | 0.0000 |
| 17.51 to 18.13 | 0.0130 | 0.0118 | 0.0000 | 0.0000 | 0.0000 | 0.0011 | 0.0000 |
| 18.13 to 18.76 | 0.0370 | 0.0327 | 0.0002 | 0.0000 | 0.0000 | 0.0041 | 0.0000 |

#### Heat capacity and entropy

With x = hν/kT, a mode adds k·x²eˣ/(eˣ − 1)² to the heat capacity, k[x/(eˣ − 1) − ln(1 − e⁻ˣ)] to the entropy, and hν/2 + kT ln(1 − e⁻ˣ) to the free energy. These are averaged over the mesh, and given per atom. The mean square frequency is 50.06 THz², which corresponds to a Debye temperature of (h/k)·√(5⟨ν²⟩/3) = 438 K.

| T (K) | Free energy (meV) | Energy (meV) | Entropy (k) | Cv (k) | Cv (J/(g K)) |
| --- | --- | --- | --- | --- | --- |
| 0 | 34.85 | 34.85 | 0.0000 | 0.0000 | 0.0000 |
| 30 | 34.54 | 35.48 | 0.3636 | 0.6367 | 0.0633 |
| 40 | 34.13 | 36.14 | 0.5820 | 0.8874 | 0.0883 |
| 50 | 33.54 | 37.00 | 0.8039 | 1.1042 | 0.1098 |
| 75 | 31.22 | 39.86 | 1.3373 | 1.5322 | 0.1524 |
| 100 | 27.81 | 43.52 | 1.8231 | 1.8447 | 0.1835 |
| 125 | 23.40 | 47.76 | 2.2610 | 2.0777 | 0.2067 |
| 150 | 18.10 | 52.43 | 2.6561 | 2.2536 | 0.2242 |
| 200 | 5.13 | 62.70 | 3.3400 | 2.4919 | 0.2479 |
| 250 | −10.53 | 73.77 | 3.9130 | 2.6378 | 0.2624 |
| 300 | −28.47 | 85.35 | 4.4028 | 2.7313 | 0.2717 |
| 350 | −48.37 | 97.27 | 4.8288 | 2.7940 | 0.2780 |
| 400 | −70.01 | 109.40 | 5.2049 | 2.8376 | 0.2823 |
| 450 | −93.17 | 121.70 | 5.5410 | 2.8690 | 0.2854 |
| 500 | −117.71 | 134.12 | 5.8446 | 2.8923 | 0.2877 |
| 600 | −170.42 | 159.19 | 6.3749 | 2.9237 | 0.2909 |
| 700 | −227.35 | 184.47 | 6.8272 | 2.9432 | 0.2928 |
| 800 | −287.92 | 209.89 | 7.2211 | 2.9562 | 0.2941 |
| 900 | −351.68 | 235.41 | 7.5698 | 2.9652 | 0.2950 |
| 1000 | −418.28 | 260.99 | 7.8826 | 2.9717 | 0.2956 |

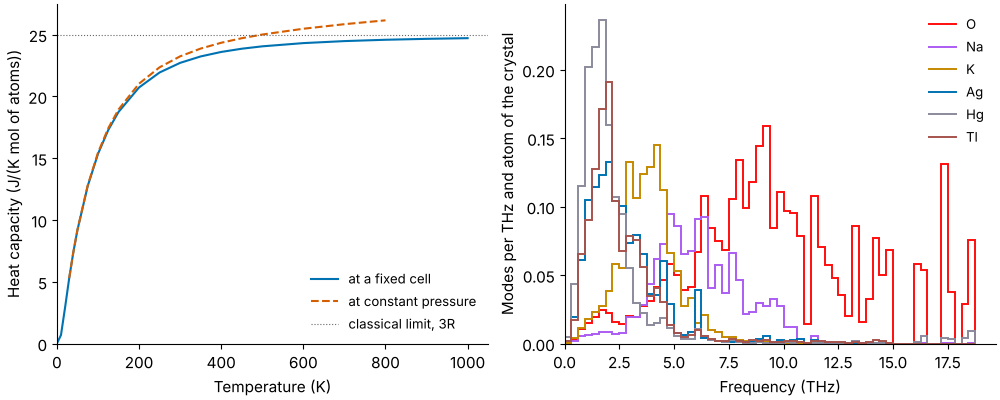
The lattice's heat capacity in F1-16 (left), and the density of the phonons from which it comes, divided among the elements by their shares of each mode's kinetic energy (right). The curve at constant pressure ends before the strain from warming passes 1.7% in the mean or 3% in one direction.

#### Stiffness

The cell was strained by ±0.6% in each of the six Voigt directions, with shears as engineering strains, and its atoms were relaxed each time. x, y and z are the Cartesian axes in which the conventional cell's unit vectors are a = (−1.000, 0.000, 0.000), b = (−0.112, −0.312, −0.943), c = (−0.130, −0.992, 0.000). Stresses are in GPa, and positive in tension.

| Strain | xx | yy | zz | yz | xz | xy | Energy (meV/atom) | Largest shift (Å) |
| --- | --- | --- | --- | --- | --- | --- | --- | --- |
| +xx | 0.310 | 0.166 | 0.142 | −0.007 | 0.002 | −0.016 | 0.109 | 0.020 |
| −xx | −0.322 | −0.173 | −0.148 | 0.007 | −0.003 | 0.015 | 0.113 | 0.020 |
| +yy | 0.167 | 0.305 | 0.200 | 0.017 | 0.016 | −0.029 | 0.108 | 0.029 |
| −yy | −0.173 | −0.322 | −0.209 | −0.017 | −0.017 | 0.029 | 0.112 | 0.029 |
| +zz | 0.142 | 0.199 | 0.436 | −0.009 | 0.006 | −0.003 | 0.154 | 0.021 |
| −zz | −0.148 | −0.209 | −0.451 | 0.009 | −0.008 | 0.003 | 0.158 | 0.021 |
| +yz | −0.008 | 0.016 | −0.011 | 0.131 | −0.002 | 0.025 | 0.046 | 0.011 |
| −yz | 0.007 | −0.018 | 0.008 | −0.131 | 0.002 | −0.025 | 0.046 | 0.011 |
| +xz | 0.002 | 0.017 | 0.006 | −0.002 | 0.087 | −0.006 | 0.030 | 0.017 |
| −xz | −0.002 | −0.017 | −0.008 | 0.002 | −0.088 | 0.006 | 0.030 | 0.014 |
| +xy | −0.016 | −0.030 | −0.004 | 0.025 | −0.006 | 0.087 | 0.030 | 0.019 |
| −xy | 0.016 | 0.028 | 0.002 | −0.025 | 0.006 | −0.087 | 0.030 | 0.018 |

Each column of the stiffness is the difference between two such stresses over 0.012. So C₁₁ = (0.310 − (−0.322))/0.012 = 52.6 GPa. Making the matrix symmetric and giving it the relaxed structure's symmetry changes no entry by more than 0.1 GPa.

| C (GPa) | xx | yy | zz | yz | xz | xy |
| --- | --- | --- | --- | --- | --- | --- |
| xx | 52.6 | 28.3 | 24.2 | −1.2 | 0.4 | −2.6 |
| yy | 28.3 | 52.3 | 34.1 | 2.9 | 2.8 | −4.8 |
| zz | 24.2 | 34.1 | 73.9 | −1.6 | 1.2 | −0.5 |
| yz | −1.2 | 2.9 | −1.6 | 21.9 | −0.3 | 4.1 |
| xz | 0.4 | 2.8 | 1.2 | −0.3 | 14.6 | −1.0 |
| xy | −2.6 | −4.8 | −0.5 | 4.1 | −1.0 | 14.4 |

Its least eigenvalue is 11.0 GPa, so it resists every strain. Its inverse is the compliance S, and one over the sum of S's upper left nine entries is the static bulk modulus under even pressure, 37.2 GPa.

#### Grüneisen parameters

The force constants were calculated again in each of the twelve strained cells. A mode with eigenvector e and angular frequency ω then has γᵢ = −⟨e|∂D/∂εᵢ|e⟩/(2ω²) = −∂ln ω/∂εᵢ, where D is the dynamical matrix, and its volume parameter is the mean of γ along x, y and z. The optical modes at Γ are these. Modes within 0.005 THz share their mean. No separate long-range electric term is added to the phonons, so the splitting of longitudinal from transverse optical modes is missing at Γ and rough near it.

| Mode | THz | Mostly | γ xx | γ yy | γ zz | γ volume |
| --- | --- | --- | --- | --- | --- | --- |
| 4 | 0.66 | Hg 53% | −1.10 | 2.24 | −2.36 | −0.41 |
| 5 | 0.80 | Hg 34% | −0.02 | 1.22 | 0.75 | 0.65 |
| 6 | 0.88 | Hg 53% | 1.19 | 2.16 | −0.13 | 1.07 |
| 7 | 0.96 | Hg 42% | −0.20 | 2.65 | 0.29 | 0.91 |
| 8 | 1.00 | Hg 59% | 0.97 | 0.08 | −0.46 | 0.20 |
| 9 | 1.02 | Ag 32% | 0.47 | 1.48 | 1.09 | 1.01 |
| 10 | 1.03 | Hg 61% | 0.74 | 0.71 | −1.51 | −0.02 |
| 11 | 1.12 | Hg 60% | 0.97 | 2.25 | 0.68 | 1.30 |
| 12 | 1.16 | Hg 54% | 0.56 | 0.88 | −0.13 | 0.44 |
| 13 | 1.20 | Ag 43% | 0.95 | 2.55 | 0.82 | 1.44 |
| 14 | 1.26 | Hg 48% | 0.55 | 2.42 | 1.11 | 1.36 |
| 15 | 1.28 | Hg 36% | 1.17 | 1.05 | 1.44 | 1.22 |
| 16 | 1.32 | Tl 28% | 2.13 | 1.50 | 1.30 | 1.64 |
| 17 | 1.35 | Hg 58% | 0.45 | 1.51 | 1.22 | 1.06 |
| 18 | 1.42 | Hg 38% | 0.45 | 1.64 | 0.23 | 0.77 |
| 19 | 1.43 | Hg 63% | 0.47 | 0.92 | 0.52 | 0.63 |
| 20 | 1.44 | Hg 51% | 1.10 | 0.91 | 0.58 | 0.86 |
| 21 | 1.52 | Hg 46% | 0.63 | 1.37 | 0.64 | 0.88 |
| 22 | 1.56 | Hg 38% | 0.13 | 1.41 | 0.94 | 0.83 |
| 23 | 1.60 | Hg 34% | 1.01 | 1.37 | 1.35 | 1.24 |
| 24 | 1.61 | Hg 55% | 0.84 | 1.08 | 0.94 | 0.95 |
| 25 | 1.66 | Tl 33% | 0.99 | 1.13 | 0.58 | 0.90 |
| 26 | 1.70 | Hg 39% | 1.04 | 1.15 | 1.16 | 1.12 |
| 27 | 1.71 | Tl 44% | 1.36 | 0.99 | 1.14 | 1.16 |
| 28 | 1.77 | Ag 35% | 0.92 | 1.51 | 0.87 | 1.10 |
| 29 | 1.78 | Hg 32% | 1.52 | 1.42 | 1.14 | 1.36 |
| 30 | 1.80 | Hg 37% | 1.57 | 1.14 | 0.94 | 1.21 |
| 31 | 1.83 | Hg 32% | 1.36 | 2.15 | 0.73 | 1.42 |
| 32 | 1.86 | Tl 37% | 0.48 | 1.41 | 1.58 | 1.16 |
| 33 | 1.91 | Hg 40% | 1.11 | 1.42 | 0.88 | 1.14 |
| 34 | 1.93 | Hg 41% | 1.00 | 1.95 | 1.40 | 1.45 |
| 35 | 1.98 | Hg 45% | 0.63 | 0.88 | 1.01 | 0.84 |
| 36 | 2.00 | Hg 47% | 1.10 | 1.37 | 1.10 | 1.19 |
| 37 | 2.04 | Tl 40% | 1.19 | 1.66 | 1.77 | 1.54 |
| 38 | 2.05 | Tl 34% | 1.34 | 1.87 | 0.56 | 1.26 |
| 39 | 2.08 | Ag 42% | 0.54 | 1.09 | 0.66 | 0.76 |
| 40 | 2.13 | Tl 36% | 1.24 | 2.22 | 1.07 | 1.51 |
| 41 | 2.14 | Tl 43% | 1.29 | 1.90 | 1.90 | 1.70 |
| 42 | 2.17 | Ag 33% | 1.51 | 3.39 | 1.53 | 2.14 |
| 43 | 2.23 | Tl 33% | 0.91 | 2.22 | 1.46 | 1.53 |
| 44 | 2.25 | Ag 40% | 1.15 | 1.66 | 0.93 | 1.25 |
| 45 | 2.29 | Hg 40% | 1.17 | 1.24 | 1.49 | 1.30 |
| 46 | 2.40 | Hg 34% | 1.24 | 1.92 | 1.37 | 1.51 |
| 47 | 2.47 | Hg 28% | 1.02 | 1.92 | 1.57 | 1.50 |
| 48 | 2.47 | Hg 44% | 1.08 | 2.38 | 1.67 | 1.71 |
| 49 | 2.54 | Hg 33% | 1.50 | 2.24 | 1.50 | 1.75 |
| 50 | 2.59 | Tl 30% | 1.38 | 1.53 | 1.09 | 1.33 |
| 51 | 2.63 | Ag 31% | 1.29 | 1.17 | 1.58 | 1.34 |
| 52 | 2.70 | K 29% | 1.14 | 1.44 | 1.52 | 1.36 |
| 53 | 2.71 | Ag 48% | 0.91 | 1.20 | 0.61 | 0.91 |
| 54 | 2.79 | Tl 32% | 0.98 | 1.53 | 0.76 | 1.09 |
| 55 | 2.84 | Ag 32% | 0.99 | 1.60 | 1.95 | 1.51 |
| 56 | 2.87 | K 49% | 0.98 | 1.50 | 1.08 | 1.19 |
| 57 | 2.94 | K 37% | 1.46 | 1.17 | 1.38 | 1.34 |
| 58 | 3.02 | K 38% | 1.72 | 1.48 | 1.81 | 1.67 |
| 59 | 3.07 | K 27% | 1.28 | 2.19 | 1.78 | 1.75 |
| 60 | 3.10 | K 41% | 1.55 | 3.19 | 1.96 | 2.23 |
| 61 | 3.11 | K 45% | 2.02 | 1.51 | 1.45 | 1.66 |
| 62 | 3.23 | K 42% | 1.16 | 1.03 | 1.69 | 1.30 |
| 63 | 3.25 | K 29% | 1.38 | 0.68 | 1.40 | 1.15 |
| 64 | 3.27 | K 35% | 2.03 | 1.04 | 1.36 | 1.48 |
| 65 | 3.38 | K 36% | 2.27 | 1.45 | 1.65 | 1.79 |
| 66 | 3.40 | K 35% | 1.46 | 1.30 | 1.31 | 1.35 |
| 67 | 3.41 | K 49% | 1.68 | 0.64 | 1.63 | 1.32 |
| 68 | 3.53 | K 33% | 0.92 | 1.46 | 1.48 | 1.29 |
| 69 | 3.59 | K 37% | 1.38 | 1.61 | 1.96 | 1.65 |
| 70 | 3.65 | Ag 34% | 1.13 | 1.96 | 1.96 | 1.68 |
| 71 | 3.69 | K 49% | 1.75 | 1.37 | 1.50 | 1.54 |
| 72 | 3.84 | Ag 35% | 0.93 | 2.01 | 1.64 | 1.52 |
| 73 | 3.85 | K 33% | 1.41 | 1.67 | 2.08 | 1.72 |
| 74 | 3.87 | K 51% | 1.14 | 1.51 | 1.63 | 1.43 |
| 75 | 3.93 | K 50% | 1.72 | 1.63 | 2.72 | 2.02 |
| 76 | 4.00 | K 65% | 1.59 | 1.60 | 2.49 | 1.89 |
| 77 | 4.07 | K 49% | 1.65 | 1.20 | 1.91 | 1.59 |
| 78 | 4.14 | K 43% | 1.05 | 1.09 | 1.22 | 1.12 |
| 79 | 4.18 | K 56% | 1.41 | 1.71 | 1.60 | 1.57 |
| 80 | 4.23 | K 47% | 1.07 | 1.15 | 1.64 | 1.29 |
| 81 | 4.32 | Na 22% | 1.68 | 1.35 | 1.73 | 1.59 |
| 82 | 4.33 | K 45% | 0.93 | 1.36 | 1.86 | 1.39 |
| 83 | 4.46 | K 27% | 1.16 | 1.42 | 1.60 | 1.39 |
| 84 | 4.47 | K 37% | 0.93 | 1.10 | 1.70 | 1.24 |
| 85 | 4.52 | K 23% | 1.42 | 1.20 | 1.38 | 1.33 |
| 86 | 4.57 | Ag 36% | 1.10 | 0.52 | 1.22 | 0.95 |
| 87 | 4.62 | Ag 29% | 1.28 | 0.65 | 1.16 | 1.03 |
| 88 | 4.64 | K 41% | 1.12 | 0.54 | 1.31 | 0.99 |
| 89 | 4.70 | Na 41% | 1.15 | 1.34 | 1.60 | 1.36 |
| 90 | 4.80 | Na 30% | 0.84 | 1.12 | 1.11 | 1.02 |
| 91 | 4.85 | Na 33% | 1.39 | 1.69 | 2.14 | 1.74 |
| 92 | 4.96 | K 32% | 0.60 | 1.29 | 0.71 | 0.87 |
| 93 | 5.00 | Na 50% | 1.17 | 1.32 | 1.09 | 1.19 |
| 94 | 5.07 | Na 42% | 1.04 | 1.72 | 1.03 | 1.26 |
| 95 | 5.14 | Na 39% | 0.84 | 1.07 | 0.75 | 0.89 |
| 96 | 5.25 | Na 42% | 0.93 | 1.34 | 1.35 | 1.21 |
| 97 | 5.42 | Na 41% | 0.83 | 1.08 | 0.98 | 0.96 |
| 98 | 5.57 | Na 57% | 1.05 | 1.34 | 1.44 | 1.28 |
| 99 | 5.61 | Na 37% | 0.86 | 0.97 | 1.11 | 0.98 |
| 100 | 5.71 | Na 43% | 1.17 | 1.34 | 1.22 | 1.25 |
| 101 | 5.87 | Na 51% | 1.07 | 1.41 | 1.82 | 1.44 |
| 102 | 5.98 | Na 54% | 1.05 | 1.03 | 1.63 | 1.24 |
| 103 | 6.04 | Ag 49% | 1.03 | 1.14 | 1.63 | 1.27 |
| 104 | 6.17 | O 37% | 1.01 | 0.74 | 1.06 | 0.93 |
| 105 | 6.27 | Na 53% | 0.89 | 1.25 | 0.76 | 0.97 |
| 106 | 6.29 | O 49% | 1.07 | 1.02 | 0.91 | 1.00 |
| 107 | 6.38 | O 51% | 1.08 | 0.87 | 1.29 | 1.08 |
| 108 | 6.42 | O 47% | 0.92 | 1.24 | 1.37 | 1.18 |
| 109 | 6.48 | O 49% | 0.43 | 1.07 | 0.78 | 0.76 |
| 110 | 6.63 | O 62% | 1.09 | 1.32 | 1.08 | 1.16 |
| 111 | 6.85 | O 57% | 1.16 | 0.88 | 0.90 | 0.98 |
| 112 | 6.93 | O 59% | 1.07 | 1.01 | 1.01 | 1.03 |
| 113 | 7.04 | O 68% | 1.21 | 1.37 | 1.28 | 1.28 |
| 114 | 7.19 | Na 66% | 1.14 | 0.99 | 1.84 | 1.32 |
| 115 | 7.26 | O 54% | 1.33 | 1.44 | 1.00 | 1.25 |
| 116 | 7.44 | O 78% | 1.40 | 0.92 | 1.35 | 1.23 |
| 117 | 7.59 | O 58% | 2.01 | 0.77 | 1.88 | 1.55 |
| 118 | 7.73 | O 59% | 1.49 | 1.19 | 1.82 | 1.50 |
| 119 | 7.79 | Na 47% | 0.82 | 0.88 | 1.12 | 0.94 |
| 120 | 7.97 | O 75% | 1.81 | 1.16 | 1.66 | 1.54 |
| 121 | 8.00 | O 70% | 2.05 | 0.80 | 1.20 | 1.35 |
| 122 | 8.07 | O 76% | 1.18 | 1.40 | 1.01 | 1.19 |
| 123 | 8.13 | O 77% | 1.41 | 1.30 | 1.08 | 1.26 |
| 124 | 8.27 | O 84% | 1.08 | 1.30 | 1.24 | 1.21 |
| 125 | 8.40 | O 78% | 0.25 | 0.10 | 1.36 | 0.57 |
| 126 | 8.62 | O 83% | 0.82 | 0.54 | 1.13 | 0.83 |
| 127 | 8.69 | O 73% | 0.85 | 1.41 | 1.74 | 1.33 |
| 128 | 8.85 | O 71% | 1.29 | 0.88 | 1.07 | 1.08 |
| 129 | 8.94 | O 81% | 1.00 | 0.93 | 1.67 | 1.20 |
| 130 | 9.03 | O 86% | 0.73 | 0.99 | 1.54 | 1.09 |
| 131 | 9.11 | O 85% | 1.24 | 0.74 | 1.84 | 1.27 |
| 132 | 9.21 | O 76% | 1.46 | 0.91 | 1.46 | 1.27 |
| 133 | 9.28 | O 83% | 0.92 | 1.09 | 1.53 | 1.18 |
| 134 | 9.61 | O 65% | 1.28 | 0.78 | 2.19 | 1.42 |
| 135 | 9.64 | O 55% | 0.87 | 1.05 | 1.34 | 1.09 |
| 136 | 9.70 | O 86% | 0.97 | 1.00 | 1.78 | 1.25 |
| 137 | 9.85 | O 87% | 1.01 | 1.02 | 1.49 | 1.17 |
| 138 | 9.90 | O 82% | 0.68 | 0.73 | 1.14 | 0.85 |
| 139 | 10.13 | O 87% | 0.68 | 1.01 | 0.96 | 0.88 |
| 140 | 10.16 | O 84% | 0.97 | 0.96 | 0.98 | 0.97 |
| 141 | 10.40 | O 80% | 0.66 | 0.98 | 0.70 | 0.78 |
| 142 | 10.61 | O 91% | 1.03 | 1.08 | 0.78 | 0.96 |
| 143 | 10.90 | O 91% | 0.83 | 0.77 | 0.83 | 0.81 |
| 144 | 11.23 | O 92% | 0.60 | 0.34 | 2.07 | 1.00 |
| 145 | 11.40 | O 90% | 1.44 | 0.38 | 2.11 | 1.31 |
| 146 | 11.62 | O 94% | 0.24 | 0.55 | 0.94 | 0.58 |
| 147 | 11.83 | O 95% | 0.94 | 0.87 | 1.60 | 1.14 |
| 148 | 11.98 | O 94% | 1.74 | 0.62 | 1.49 | 1.28 |
| 149 | 12.41 | O 94% | 0.52 | 0.81 | 1.43 | 0.92 |
| 150 | 13.18 | O 93% | 1.11 | 0.35 | 1.09 | 0.85 |
| 151 | 13.38 | O 94% | 0.47 | 1.19 | 1.52 | 1.06 |
| 152 | 13.96 | O 96% | 1.02 | 0.83 | 1.48 | 1.11 |
| 153 | 14.20 | O 96% | 0.75 | 0.80 | 1.44 | 0.99 |
| 154 | 14.49 | O 95% | 0.78 | 0.38 | 0.75 | 0.63 |
| 155 | 14.93 | O 98% | −0.14 | 0.38 | 0.18 | 0.14 |
| 156 | 16.16 | O 97% | 0.28 | 0.08 | 0.24 | 0.20 |
| 157 | 16.31 | O 92% | 0.11 | 0.39 | 0.25 | 0.25 |
| 158 | 17.35 | O 92% | 0.21 | 0.10 | 0.39 | 0.23 |
| 159 | 17.44 | O 98% | 0.74 | 0.00 | 0.08 | 0.28 |
| 160 | 17.53 | O 95% | 0.32 | 0.12 | 0.33 | 0.25 |
| 161 | 18.26 | O 87% | 0.87 | 0.02 | 0.07 | 0.32 |
| 162 | 18.53 | O 89% | 0.04 | 0.31 | 0.69 | 0.35 |

Over the whole mesh, with the branches numbered by frequency at each wave vector:

| Branch | Range (THz) | Mean γ | Its standard deviation | Heat capacity at 300 K (k) | Mostly |
| --- | --- | --- | --- | --- | --- |
| 1 | 0.12 to 0.55 | 1.69 | 1.06 | 1.000 | Hg 53% |
| 2 | 0.16 to 0.75 | 0.97 | 0.49 | 0.999 | Hg 41% |
| 3 | 0.31 to 0.78 | 0.87 | 0.51 | 0.999 | Hg 43% |
| 4 | 0.63 to 0.87 | 0.66 | 0.52 | 0.999 | Hg 43% |
| 5 | 0.77 to 0.91 | 0.88 | 0.56 | 0.999 | Hg 43% |
| 6 | 0.83 to 0.96 | 0.97 | 0.44 | 0.998 | Hg 42% |
| 7 | 0.90 to 1.00 | 0.75 | 0.52 | 0.998 | Hg 46% |
| 8 | 0.95 to 1.04 | 0.89 | 0.43 | 0.998 | Hg 47% |
| 9 | 1.00 to 1.08 | 0.64 | 0.46 | 0.998 | Hg 49% |
| 10 | 1.05 to 1.12 | 1.03 | 0.41 | 0.998 | Hg 48% |
| 11 | 1.07 to 1.15 | 1.15 | 0.32 | 0.997 | Hg 45% |
| 12 | 1.13 to 1.20 | 1.06 | 0.30 | 0.997 | Hg 48% |
| 13 | 1.18 to 1.25 | 1.12 | 0.27 | 0.997 | Hg 44% |
| 14 | 1.21 to 1.28 | 1.08 | 0.26 | 0.997 | Hg 43% |
| 15 | 1.24 to 1.32 | 0.98 | 0.28 | 0.996 | Hg 44% |
| 16 | 1.29 to 1.36 | 1.10 | 0.24 | 0.996 | Hg 43% |
| 17 | 1.33 to 1.39 | 0.98 | 0.24 | 0.996 | Hg 44% |
| 18 | 1.37 to 1.43 | 1.08 | 0.26 | 0.996 | Hg 45% |
| 19 | 1.40 to 1.47 | 1.11 | 0.24 | 0.996 | Hg 44% |
| 20 | 1.44 to 1.51 | 1.01 | 0.27 | 0.995 | Hg 41% |
| 21 | 1.47 to 1.53 | 0.88 | 0.25 | 0.995 | Hg 41% |
| 22 | 1.50 to 1.58 | 0.95 | 0.25 | 0.995 | Hg 39% |
| 23 | 1.54 to 1.61 | 1.07 | 0.25 | 0.995 | Hg 42% |
| 24 | 1.57 to 1.64 | 1.09 | 0.24 | 0.995 | Hg 43% |
| 25 | 1.61 to 1.67 | 1.04 | 0.26 | 0.994 | Hg 41% |
| 26 | 1.64 to 1.71 | 1.13 | 0.20 | 0.994 | Hg 43% |
| 27 | 1.68 to 1.74 | 1.13 | 0.18 | 0.994 | Hg 42% |
| 28 | 1.70 to 1.77 | 1.24 | 0.19 | 0.994 | Hg 41% |
| 29 | 1.72 to 1.80 | 1.24 | 0.19 | 0.993 | Hg 40% |
| 30 | 1.77 to 1.82 | 1.25 | 0.19 | 0.993 | Hg 39% |
| 31 | 1.80 to 1.86 | 1.27 | 0.17 | 0.993 | Hg 35% |
| 32 | 1.82 to 1.88 | 1.21 | 0.16 | 0.993 | Hg 35% |
| 33 | 1.86 to 1.91 | 1.14 | 0.15 | 0.992 | Tl 34% |
| 34 | 1.89 to 1.95 | 1.16 | 0.17 | 0.992 | Tl 35% |
| 35 | 1.93 to 1.98 | 1.29 | 0.18 | 0.992 | Tl 36% |
| 36 | 1.96 to 2.01 | 1.28 | 0.15 | 0.992 | Hg 34% |
| 37 | 2.00 to 2.05 | 1.29 | 0.19 | 0.991 | Tl 33% |
| 38 | 2.02 to 2.08 | 1.21 | 0.18 | 0.991 | Tl 33% |
| 39 | 2.06 to 2.10 | 1.13 | 0.17 | 0.991 | Tl 37% |
| 40 | 2.09 to 2.14 | 1.35 | 0.19 | 0.990 | Tl 35% |
| 41 | 2.12 to 2.18 | 1.37 | 0.22 | 0.990 | Tl 35% |
| 42 | 2.16 to 2.21 | 1.45 | 0.22 | 0.990 | Tl 34% |
| 43 | 2.19 to 2.25 | 1.48 | 0.19 | 0.990 | Tl 31% |
| 44 | 2.22 to 2.29 | 1.41 | 0.17 | 0.989 | Tl 32% |
| 45 | 2.27 to 2.33 | 1.35 | 0.19 | 0.989 | Tl 31% |
| 46 | 2.29 to 2.40 | 1.52 | 0.19 | 0.988 | Ag 29% |
| 47 | 2.35 to 2.47 | 1.55 | 0.17 | 0.988 | Hg 26% |
| 48 | 2.42 to 2.49 | 1.64 | 0.14 | 0.987 | Hg 39% |
| 49 | 2.47 to 2.57 | 1.59 | 0.11 | 0.987 | Hg 30% |
| 50 | 2.52 to 2.61 | 1.57 | 0.12 | 0.986 | Hg 29% |
| 51 | 2.58 to 2.67 | 1.48 | 0.12 | 0.985 | Ag 31% |
| 52 | 2.65 to 2.71 | 1.30 | 0.15 | 0.985 | Ag 32% |
| 53 | 2.69 to 2.79 | 1.25 | 0.17 | 0.984 | Ag 38% |
| 54 | 2.75 to 2.84 | 1.46 | 0.18 | 0.984 | Ag 29% |
| 55 | 2.80 to 2.89 | 1.48 | 0.19 | 0.983 | K 30% |
| 56 | 2.87 to 2.93 | 1.53 | 0.21 | 0.982 | K 38% |
| 57 | 2.90 to 2.99 | 1.49 | 0.14 | 0.982 | K 39% |
| 58 | 2.94 to 3.03 | 1.64 | 0.16 | 0.981 | K 35% |
| 59 | 2.98 to 3.08 | 1.51 | 0.17 | 0.981 | K 33% |
| 60 | 3.04 to 3.14 | 1.54 | 0.17 | 0.980 | K 35% |
| 61 | 3.09 to 3.18 | 1.58 | 0.18 | 0.979 | K 39% |
| 62 | 3.15 to 3.24 | 1.50 | 0.18 | 0.978 | K 39% |
| 63 | 3.20 to 3.27 | 1.40 | 0.16 | 0.978 | K 32% |
| 64 | 3.26 to 3.33 | 1.27 | 0.17 | 0.977 | Ag 31% |
| 65 | 3.31 to 3.39 | 1.37 | 0.13 | 0.976 | K 29% |
| 66 | 3.39 to 3.46 | 1.50 | 0.11 | 0.975 | K 30% |
| 67 | 3.43 to 3.51 | 1.49 | 0.09 | 0.975 | K 42% |
| 68 | 3.51 to 3.58 | 1.36 | 0.10 | 0.974 | K 35% |
| 69 | 3.57 to 3.63 | 1.46 | 0.11 | 0.973 | K 41% |
| 70 | 3.60 to 3.68 | 1.51 | 0.11 | 0.972 | K 35% |
| 71 | 3.65 to 3.73 | 1.59 | 0.14 | 0.971 | K 40% |
| 72 | 3.69 to 3.82 | 1.51 | 0.13 | 0.970 | K 41% |
| 73 | 3.80 to 3.89 | 1.68 | 0.18 | 0.969 | K 41% |
| 74 | 3.87 to 3.94 | 1.55 | 0.14 | 0.968 | K 40% |
| 75 | 3.92 to 4.01 | 1.70 | 0.15 | 0.967 | K 49% |
| 76 | 3.98 to 4.08 | 1.58 | 0.25 | 0.966 | K 51% |
| 77 | 4.04 to 4.12 | 1.64 | 0.18 | 0.965 | K 49% |
| 78 | 4.06 to 4.16 | 1.57 | 0.16 | 0.964 | K 51% |
| 79 | 4.12 to 4.21 | 1.47 | 0.18 | 0.964 | K 47% |
| 80 | 4.17 to 4.27 | 1.48 | 0.22 | 0.963 | K 42% |
| 81 | 4.23 to 4.32 | 1.48 | 0.11 | 0.962 | K 37% |
| 82 | 4.29 to 4.40 | 1.34 | 0.13 | 0.961 | K 32% |
| 83 | 4.38 to 4.47 | 1.19 | 0.13 | 0.959 | K 41% |
| 84 | 4.43 to 4.54 | 1.18 | 0.08 | 0.958 | K 30% |
| 85 | 4.49 to 4.59 | 1.18 | 0.10 | 0.957 | K 32% |
| 86 | 4.53 to 4.62 | 1.20 | 0.13 | 0.956 | K 32% |
| 87 | 4.57 to 4.67 | 1.34 | 0.21 | 0.956 | K 32% |
| 88 | 4.63 to 4.73 | 1.26 | 0.11 | 0.955 | K 29% |
| 89 | 4.67 to 4.78 | 1.25 | 0.13 | 0.953 | Na 27% |
| 90 | 4.77 to 4.88 | 1.13 | 0.15 | 0.952 | Na 34% |
| 91 | 4.84 to 4.96 | 1.14 | 0.16 | 0.951 | Na 38% |
| 92 | 4.89 to 5.02 | 1.20 | 0.17 | 0.949 | Na 37% |
| 93 | 4.94 to 5.08 | 1.24 | 0.15 | 0.948 | Na 42% |
| 94 | 5.07 to 5.15 | 1.20 | 0.12 | 0.946 | Na 41% |
| 95 | 5.15 to 5.26 | 1.15 | 0.09 | 0.944 | Na 40% |
| 96 | 5.24 to 5.36 | 1.06 | 0.09 | 0.942 | Na 41% |
| 97 | 5.36 to 5.49 | 1.04 | 0.12 | 0.939 | Na 44% |
| 98 | 5.45 to 5.58 | 1.09 | 0.12 | 0.938 | Na 47% |
| 99 | 5.59 to 5.70 | 0.94 | 0.06 | 0.935 | Na 43% |
| 100 | 5.72 to 5.83 | 1.26 | 0.08 | 0.932 | Na 32% |
| 101 | 5.83 to 5.90 | 1.44 | 0.07 | 0.930 | Na 53% |
| 102 | 5.98 to 6.03 | 1.15 | 0.03 | 0.927 | Na 42% |
| 103 | 6.03 to 6.13 | 1.20 | 0.05 | 0.925 | Na 31% |
| 104 | 6.11 to 6.20 | 0.99 | 0.08 | 0.923 | Na 38% |
| 105 | 6.20 to 6.27 | 0.98 | 0.07 | 0.921 | Na 47% |
| 106 | 6.29 to 6.35 | 1.06 | 0.08 | 0.919 | Na 47% |
| 107 | 6.36 to 6.44 | 0.91 | 0.16 | 0.917 | O 53% |
| 108 | 6.42 to 6.55 | 1.06 | 0.09 | 0.915 | O 47% |
| 109 | 6.48 to 6.60 | 0.99 | 0.13 | 0.914 | O 49% |
| 110 | 6.63 to 6.73 | 1.11 | 0.05 | 0.910 | O 64% |
| 111 | 6.75 to 6.85 | 1.04 | 0.06 | 0.907 | O 57% |
| 112 | 6.82 to 6.98 | 1.09 | 0.06 | 0.904 | O 55% |
| 113 | 7.04 to 7.12 | 1.27 | 0.07 | 0.899 | O 56% |
| 114 | 7.12 to 7.21 | 1.30 | 0.04 | 0.897 | Na 50% |
| 115 | 7.21 to 7.27 | 1.16 | 0.04 | 0.895 | O 56% |
| 116 | 7.44 to 7.57 | 1.22 | 0.07 | 0.889 | O 72% |
| 117 | 7.59 to 7.66 | 1.60 | 0.08 | 0.885 | O 61% |
| 118 | 7.65 to 7.76 | 1.37 | 0.10 | 0.883 | O 65% |
| 119 | 7.76 to 7.85 | 0.98 | 0.09 | 0.880 | Na 49% |
| 120 | 7.91 to 7.99 | 1.57 | 0.08 | 0.875 | O 73% |
| 121 | 7.99 to 8.05 | 1.36 | 0.08 | 0.873 | O 71% |
| 122 | 8.05 to 8.11 | 1.36 | 0.15 | 0.872 | O 73% |
| 123 | 8.14 to 8.22 | 1.14 | 0.12 | 0.869 | O 76% |
| 124 | 8.21 to 8.32 | 1.24 | 0.08 | 0.866 | O 81% |
| 125 | 8.41 to 8.56 | 0.49 | 0.10 | 0.860 | O 83% |
| 126 | 8.60 to 8.69 | 0.99 | 0.13 | 0.855 | O 81% |
| 127 | 8.70 to 8.80 | 1.19 | 0.09 | 0.852 | O 75% |
| 128 | 8.76 to 8.92 | 1.13 | 0.09 | 0.849 | O 77% |
| 129 | 8.87 to 9.03 | 1.08 | 0.08 | 0.845 | O 82% |
| 130 | 9.02 to 9.10 | 0.97 | 0.07 | 0.842 | O 83% |
| 131 | 9.09 to 9.20 | 1.36 | 0.11 | 0.839 | O 80% |
| 132 | 9.19 to 9.30 | 1.32 | 0.11 | 0.836 | O 81% |
| 133 | 9.24 to 9.38 | 1.22 | 0.11 | 0.834 | O 81% |
| 134 | 9.48 to 9.62 | 1.33 | 0.06 | 0.826 | O 67% |
| 135 | 9.53 to 9.68 | 1.16 | 0.05 | 0.824 | O 73% |
| 136 | 9.70 to 9.82 | 1.13 | 0.04 | 0.819 | O 71% |
| 137 | 9.83 to 9.95 | 1.05 | 0.06 | 0.816 | O 82% |
| 138 | 9.91 to 10.13 | 0.96 | 0.06 | 0.811 | O 80% |
| 139 | 10.11 to 10.20 | 0.91 | 0.08 | 0.806 | O 87% |
| 140 | 10.17 to 10.42 | 1.10 | 0.13 | 0.800 | O 85% |
| 141 | 10.40 to 10.60 | 0.84 | 0.17 | 0.795 | O 83% |
| 142 | 10.55 to 10.77 | 0.85 | 0.30 | 0.789 | O 90% |
| 143 | 10.85 to 11.09 | 0.75 | 0.10 | 0.780 | O 91% |
| 144 | 11.26 to 11.40 | 1.25 | 0.14 | 0.765 | O 90% |
| 145 | 11.40 to 11.56 | 0.94 | 0.14 | 0.761 | O 92% |
| 146 | 11.59 to 11.69 | 0.67 | 0.06 | 0.755 | O 94% |
| 147 | 11.82 to 12.00 | 1.21 | 0.03 | 0.745 | O 94% |
| 148 | 11.98 to 12.46 | 1.05 | 0.08 | 0.733 | O 94% |
| 149 | 12.39 to 13.16 | 1.02 | 0.09 | 0.718 | O 94% |
| 150 | 13.07 to 13.34 | 0.89 | 0.05 | 0.699 | O 93% |
| 151 | 13.31 to 13.74 | 1.00 | 0.04 | 0.690 | O 94% |
| 152 | 13.97 to 14.15 | 1.02 | 0.05 | 0.667 | O 96% |
| 153 | 14.16 to 14.44 | 0.90 | 0.08 | 0.659 | O 96% |
| 154 | 14.49 to 14.82 | 0.76 | 0.09 | 0.646 | O 95% |
| 155 | 14.90 to 14.95 | 0.17 | 0.03 | 0.635 | O 98% |
| 156 | 16.14 to 16.18 | 0.20 | 0.01 | 0.589 | O 98% |
| 157 | 16.31 to 16.40 | 0.24 | 0.00 | 0.582 | O 90% |
| 158 | 17.36 to 17.42 | 0.22 | 0.02 | 0.545 | O 97% |
| 159 | 17.39 to 17.49 | 0.25 | 0.02 | 0.543 | O 96% |
| 160 | 17.46 to 17.60 | 0.27 | 0.01 | 0.540 | O 92% |
| 161 | 18.27 to 18.52 | 0.33 | 0.01 | 0.508 | O 88% |
| 162 | 18.53 to 18.76 | 0.34 | 0.01 | 0.501 | O 89% |

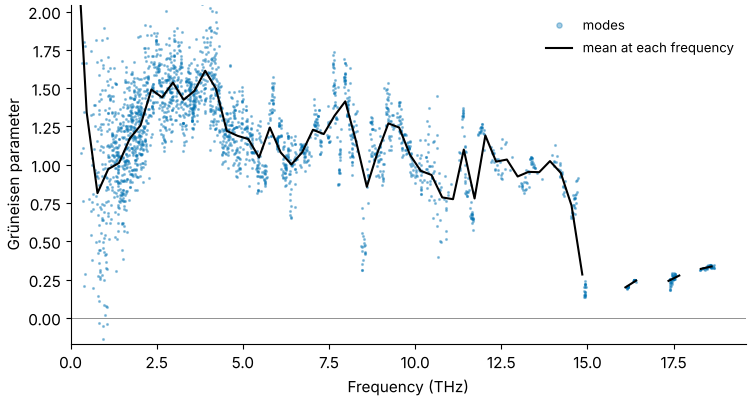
The volume Grüneisen parameters of 2,500 modes of F1-16 picked at random from the mesh, of which 11 lie outside the plot. A positive one softens as the crystal swells. Modes with a negative one hold 0.3% of the heat capacity at 300 K.

#### Expansion to first order

Warming at a fixed cell builds up a thermal pressure, positive in compression, whose slope with temperature is Σ c·γᵢ/V over the modes, where c is a mode's heat capacity. Letting the cell yield turns that into α = S·Σ c·γ/V. At 300 K, Cv = 2.7313 k per atom and V = 18.860 Å³ per atom, so Cv/V = 1.9995 MPa/K.

| Direction | γ, weighted by heat capacity | Thermal pressure's slope (MPa/K) | α (10⁻⁶/K) |
| --- | --- | --- | --- |
| xx | 1.041 | 2.082 | 16.28 |
| yy | 1.314 | 2.627 | 35.12 |
| zz | 1.208 | 2.416 | 11.18 |
| yz | 0.071 | 0.142 | 0.80 |
| xz | 0.110 | 0.219 | 8.12 |
| xy | −0.001 | −0.002 | 15.36 |

The first three add up to a volume coefficient of 62.6×10⁻⁶/K, and the shears are engineering strains. The tensor's principal values are 8.4, 16.2, 38.0×10⁻⁶/K. Zero-point motion alone swells the static cell by 0.78% in volume. The heat capacity at constant pressure adds T·V·α·C·α, which is 0.0635 k per atom at 300 K.

| T (K) | γ = αBV/Cv | α along a (10⁻⁶/K) | along b | along c | α volume | Volume over the static one (%) | Cp (J/(K mol of atoms)) |
| --- | --- | --- | --- | --- | --- | --- | --- |
| 30 | 1.182 | 0.28 | 1.42 | 17.26 | 14.80 | 0.796 | 5.299 |
| 40 | 1.212 | 1.83 | 2.77 | 21.28 | 21.15 | 0.814 | 7.389 |
| 50 | 1.228 | 3.38 | 4.09 | 24.27 | 26.65 | 0.838 | 9.200 |
| 75 | 1.236 | 6.71 | 6.83 | 29.22 | 37.23 | 0.919 | 12.791 |
| 100 | 1.228 | 9.25 | 8.90 | 32.09 | 44.56 | 1.021 | 15.433 |
| 125 | 1.217 | 11.15 | 10.50 | 33.81 | 49.74 | 1.140 | 17.419 |
| 150 | 1.206 | 12.57 | 11.74 | 34.88 | 53.46 | 1.269 | 18.934 |
| 200 | 1.188 | 14.45 | 13.46 | 36.00 | 58.20 | 1.549 | 21.027 |
| 250 | 1.174 | 15.58 | 14.52 | 36.52 | 60.91 | 1.848 | 22.350 |
| 300 | 1.165 | 16.28 | 15.20 | 36.78 | 62.58 | 2.157 | 23.238 |
| 350 | 1.159 | 16.75 | 15.66 | 36.93 | 63.67 | 2.472 | 23.867 |
| 400 | 1.154 | 17.07 | 15.97 | 37.02 | 64.40 | 2.793 | 24.337 |
| 450 | 1.151 | 17.31 | 16.20 | 37.08 | 64.93 | 3.116 | 24.703 |
| 500 | 1.148 | 17.48 | 16.36 | 37.12 | 65.31 | 3.442 | 25.002 |
| 600 | 1.145 | 17.71 | 16.59 | 37.18 | 65.83 | 4.098 | 25.471 |
| 700 | 1.143 | 17.85 | 16.73 | 37.21 | 66.14 | 4.758 | 25.839 |
| 800 | 1.141 | 17.94 | 16.82 | 37.23 | 66.35 | 5.420 | 26.151 |

Under 30 K the mesh is too coarse for the few modes that count. By 900 K the strain from warming has passed 1.7% in the mean or 3% in one direction, and a theory of first order gives no value.

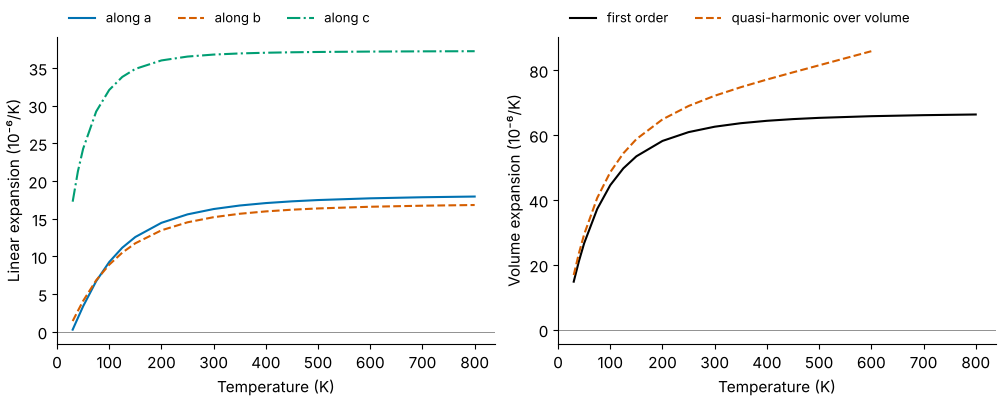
The coefficients of thermal expansion of F1-16, along the conventional cell's axes to first order (left) and of its volume (right). The first-order curves end before the strain from warming passes 1.7% in the mean or 3% in one direction. The quasi-harmonic curve ends where its least free energy leaves the volumes in the fit, or at 1,000 K.

#### The quasi-harmonic approximation over volume

At each of these volumes the cell's shape and the atoms were relaxed in the static potential, and the phonons were calculated again. Energies are in meV per atom, the static one being measured from the static minimum.

| Change (%) | Volume (Å³/atom) | Static energy | Static pressure (GPa) | Lowest mode (THz) | Mean (THz) | Phonons' free energy at 0 K | 300 K | 600 K | 900 K | In the fit |
| --- | --- | --- | --- | --- | --- | --- | --- | --- | --- | --- |
| −3.5 | 18.199 | 2.90 | 1.462 | 0.13 | 5.821 | 36.11 | −25.04 | −163.93 | −342.04 | yes |
| −2.0 | 18.482 | 0.91 | 0.795 | 0.12 | 5.732 | 35.56 | −26.54 | −166.77 | −346.25 | yes |
| −1.0 | 18.671 | 0.22 | 0.384 | 0.12 | 5.674 | 35.20 | −27.50 | −168.58 | −348.95 | yes |
| 0.0 | 18.860 | 0.00 | 0.000 | 0.11 | 5.618 | 34.85 | −28.47 | −170.42 | −351.68 | yes |
| 1.0 | 19.048 | 0.21 | −0.361 | 0.11 | 5.565 | 34.52 | −29.38 | −172.15 | −354.25 | yes |
| 2.0 | 19.237 | 0.84 | −0.698 | 0.11 | 5.511 | 34.19 | −30.36 | −174.03 | −357.04 | yes |
| 3.5 | 19.520 | 2.48 | −1.153 | 0.10 | 5.434 | 33.71 | −31.80 | −176.78 | −361.12 | yes |
| 5.0 | 19.803 | 4.88 | −1.553 | 0.09 | 5.364 | 33.27 | −33.16 | −179.40 | −365.02 | yes |
| 7.0 | 20.180 | 8.97 | −1.783 | 0.09 | 5.314 | 32.97 | −34.39 | −181.81 | −368.62 | no |
| 9.5 | 20.651 | 14.73 | −2.121 | 0.09 | 5.242 | 32.52 | −35.95 | −184.84 | −373.13 | no |

Modes that are imaginary or under 0.1 THz are left out of the sums, and take their entropy with them. So the fit uses the longest run of volumes round the static one in which a real lowest mode keeps a third of its frequency, the share that is left out changes by under 0.05%, the cell relaxed, and the results lie on smooth curves.

The static energy is fitted by a third-order Birch–Murnaghan curve, which gives the calculated pressures within 0.02 GPa, and the phonons' free energy by a parabola, which misses it at 300 K by at most 0.037 meV per atom. Their sum F is least at the equilibrium volume. There B = V·∂²F/∂V², α = (∂s/∂V)/B with s the entropy, and Cp = Cv + T·V·B·α².

| T (K) | Volume (Å³/atom) | B (GPa) | α volume (10⁻⁶/K) | The same to first order | Cp (J/(K mol of atoms)) |
| --- | --- | --- | --- | --- | --- |
| 0 | 19.0066 | 36.3 | 0.0 | 0.0 | 0.000 |
| 50 | 19.0194 | 36.0 | 29.4 | 26.7 | 9.289 |
| 75 | 19.0363 | 35.8 | 40.6 | 37.2 | 12.892 |
| 100 | 19.0575 | 35.5 | 48.6 | 44.6 | 15.541 |
| 125 | 19.0820 | 35.2 | 54.4 | 49.7 | 17.531 |
| 150 | 19.1092 | 34.8 | 58.7 | 53.5 | 19.048 |
| 200 | 19.1685 | 34.2 | 64.8 | 58.2 | 21.145 |
| 250 | 19.2327 | 33.5 | 69.0 | 60.9 | 22.477 |
| 300 | 19.3008 | 32.8 | 72.1 | 62.6 | 23.379 |
| 350 | 19.3717 | 32.1 | 74.8 | 63.7 | 24.029 |
| 400 | 19.4455 | 31.4 | 77.1 | 64.4 | 24.527 |
| 450 | 19.5216 | 30.6 | 79.3 | 64.9 | 24.929 |
| 500 | 19.6006 | 29.9 | 81.5 | 65.3 | 25.271 |
| 600 | 19.7653 | 28.5 | 85.9 | 65.8 | 25.850 |

By 700 K the least free energy has left the volumes in the fit, and no value is given.

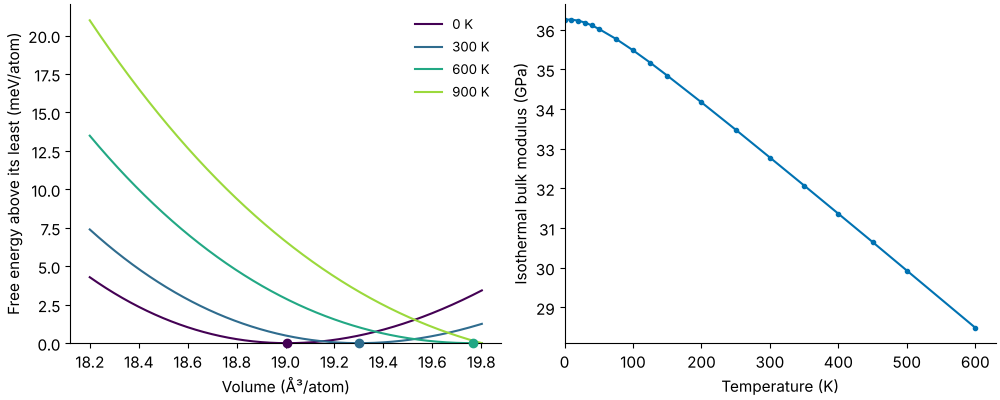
The fitted quasi-harmonic free energy of F1-16 against volume, each curve measured from its own lowest value, with a dot on each minimum that lies inside the range (left). The bulk modulus is the curvature at the minimum (right).

#### Error bars

The first-order calculation was repeated with a supercell of 918 atoms, a mesh of 6×4×4 and strains of ±1.0%. Its lowest mode is 0.20 THz. At 300 K the two runs give the following.

| Run | α along a (10⁻⁶/K) | along b | along c | α volume | γ = αBV/Cv | Static B (GPa) | Cp (J/(K mol of atoms)) | Entropy (J/(K mol of atoms)) |
| --- | --- | --- | --- | --- | --- | --- | --- | --- |
| Main | 16.28 | 15.20 | 36.78 | 62.58 | 1.17 | 37.23 | 23.24 | 36.61 |
| Repeated | 16.42 | 14.92 | 36.80 | 63.42 | 1.18 | 37.23 | 23.25 | 36.61 |

The fit over volume was repeated without an outer volume.

| Fit | B (GPa) | α volume (10⁻⁶/K) |
| --- | --- | --- |
| All volumes | 32.78 | 72.13 |
| Without the smallest | 32.47 | 72.91 |
| Without the largest | 32.93 | 72.07 |

| Value | Source | Arithmetic | Change |
| --- | --- | --- | --- |
| Volume expansion, first order (10⁻⁶/K) | supercell, mesh and strain | 63.42 − 62.58 | 0.84 |
| Volume expansion, first order (10⁻⁶/K) | the two theories | 72.13 − 62.58 | 9.55 |
| Volume expansion, quasi-harmonic over volume (10⁻⁶/K) | the two theories | 62.58 − 72.13 | −9.55 |
| Volume expansion, quasi-harmonic over volume (10⁻⁶/K) | the fit's range | 72.91 − 72.13 | 0.78 |
| Grüneisen parameter, αBV/Cv | supercell, mesh and strain | 1.18 − 1.17 | 0.01 |
| Grüneisen parameter, αBV/Cv | the two theories | 9.55 × 0.0186, which is BV/Cv in 10⁶ K | 0.18 |
| Cp (J/(K mol of atoms)) | supercell, mesh and strain | 23.25 − 23.24 | 0.01 |
| Cp (J/(K mol of atoms)) | the expansion's bar | 2 × 9.59/62.58 × 0.53, which is Cp − Cv | 0.16 |
| Vibrational entropy (J/(K mol of atoms)) | supercell, mesh and strain | 36.61 − 36.61 | 0.00 |
| Static bulk modulus (GPa) | supercell, mesh and strain | 37.23 − 37.23 | 0.00 |
| Bulk modulus, quasi-harmonic over volume (GPa) | the fit's range | 32.47 − 32.78 | −0.31 |

A value's bar is the root of the sum of the squares of its changes, and at least one in the last place that is printed.

### The polymorph's values

| At 300 K | Value | Error bar | The bar covers |
| --- | --- | --- | --- |
| Volume expansion, first order (10⁻⁶/K) | 62.6 | ±9.6 | supercell, mesh and strain; the two theories |
| Volume expansion, quasi-harmonic over volume (10⁻⁶/K) | 72.1 | ±9.6 | the two theories; the fit's range |
| Grüneisen parameter, αBV/Cv | 1.17 | ±0.18 | supercell, mesh and strain; the two theories |
| Cp (J/(K mol of atoms)) | 23.24 | ±0.16 | supercell, mesh and strain; the expansion's bar |
| Vibrational entropy (J/(K mol of atoms)) | 36.61 | ±0.01 | supercell, mesh and strain |
| Static bulk modulus (GPa) | 37.2 | ±0.1 | supercell, mesh and strain |
| Bulk modulus, quasi-harmonic over volume (GPa) | 32.8 | ±0.3 | the fit's range |
| Cp (J/(g K)) | 0.278 | ±0.002 | supercell, mesh and strain; the expansion's bar |
| Debye temperature of the hot limit, from the mean square frequency (K) | 438 | not calculated | nothing |

The linear expansion of F1-16 at 300 K, to first order and in 10⁻⁶/K, is:

| Run | Along a | Along b | Along c | Least principal value | Middle | Greatest |
| --- | --- | --- | --- | --- | --- | --- |
| Main | 16.3 | 15.2 | 36.8 | 8.4 | 16.2 | 38.0 |
| Repeated with other settings | 16.4 | 14.9 | 36.8 | 10.0 | 15.8 | 37.6 |

As a test, six supercells were drawn from the harmonic phonons' own distribution of displacements, with zero-point motion. This is the rms force that the harmonic constants miss in them, as a share of the whole, at the first of 100, 300 and 600 K where it passes 40%. The test's supercell is smaller than the phonons', and has harmonic constants of its own. A large share need not shift an element's mean frequency much.

| T (K) | All atoms of F1-16 | O | Na | K | Ag | Hg | Tl |
| --- | --- | --- | --- | --- | --- | --- | --- |
| 600 | 56% | 57% | 55% | 66% | 65% | 48% | 48% |

No bar covers anharmonicity beyond the quasi-harmonic level or the functional's error. In F1-16 56% of the rms force at 600 K isn't harmonic, so its values at that temperature and above are rough. No separate long-range electric term is added to the phonons, so the splitting of longitudinal from transverse optical modes is missing at Γ and rough near it. Values above room temperature assume that the phase survives.

## Inelastic neutron scattering of polymorph F1-16

The phonons here are calculated in the learned interatomic potential that was used for the structure search.

A neutron that creates a phonon loses that phonon's energy, so the scattering at each momentum transfer Q maps the spectrum. For one mode of angular frequency ω and eigenvector e, the strength is |Σ b·exp(−Q·U·Q/2)·(Q·e)/√m|²·(n + 1)·ħ/(2ω). Σ runs over the primitive cell's N atoms, b is the natural element's coherent scattering length in pymatgen's table, U the atom's mean square displacement, m its mass and n the mode's occupation. The dynamical matrix is taken at Q with the atoms' positions in its phases, so e already holds the phase factor through which the atoms interfere. S(Q, E) is the sum of the strengths in an energy bin, averaged over the directions of Q, and divided by N and by the bin's width. Modes under 0.1 THz are left out.

### Polymorph F1-16

The phonons are the learned potential's, from a supercell of 2268 atoms. In each of 40 shells of Q, 0.25 1/Å thick, 100 vectors were drawn at random. The table gives S(Q, E) in thousandths of fm² per meV and atom, averaged over ranges of Q in 1/Å. Empty rows are skipped. Below the optical modes the scattering comes from few of the vectors, and is the least sure. Warming fills the low modes, but its thermal factor also weakens every one-phonon line, so the warm spectrum can lie under the cold one at high energies.

| Energy (meV) | 20 K, Q 0 to 2 | 20 K, Q 2 to 4 | 20 K, Q 4 to 6 | 20 K, Q 6 to 8 | 20 K, Q 8 to 10 | 300 K, Q 2 to 10 |
| --- | --- | --- | --- | --- | --- | --- |
| 0.0 to 2.0 | 3.6 | 48.4 | 113.9 | 195.1 | 339.1 | 646.6 |
| 2.0 to 4.0 | 6.4 | 86.2 | 214.7 | 378.2 | 589.5 | 910.3 |
| 4.0 to 6.1 | 9.3 | 94.9 | 243.2 | 448.2 | 661.3 | 788.5 |
| 6.1 to 8.1 | 8.0 | 80.3 | 194.1 | 383.5 | 560.8 | 560.9 |
| 8.1 to 10.1 | 5.0 | 48.3 | 111.7 | 210.4 | 323.2 | 265.6 |
| 10.1 to 12.1 | 3.6 | 28.4 | 65.4 | 124.4 | 187.2 | 128.4 |
| 12.1 to 14.1 | 2.6 | 21.4 | 52.6 | 95.9 | 140.6 | 88.3 |
| 14.1 to 16.1 | 2.3 | 18.6 | 44.8 | 80.8 | 119.3 | 68.1 |
| 16.1 to 18.2 | 2.0 | 18.1 | 42.2 | 74.6 | 111.3 | 58.5 |
| 18.2 to 20.2 | 2.1 | 18.5 | 44.2 | 78.8 | 116.2 | 56.2 |
| 20.2 to 22.2 | 1.6 | 13.4 | 32.4 | 57.2 | 79.9 | 38.0 |
| 22.2 to 24.2 | 1.1 | 9.8 | 22.4 | 40.9 | 59.7 | 27.1 |
| 24.2 to 26.2 | 1.6 | 13.6 | 29.7 | 54.1 | 80.8 | 35.1 |
| 26.2 to 28.2 | 1.9 | 14.2 | 35.6 | 60.7 | 88.0 | 36.1 |
| 28.2 to 30.3 | 1.6 | 11.1 | 27.0 | 46.3 | 66.3 | 27.2 |
| 30.3 to 32.3 | 1.6 | 9.9 | 24.5 | 42.9 | 60.5 | 23.9 |
| 32.3 to 34.3 | 2.5 | 13.2 | 37.2 | 63.4 | 87.1 | 37.0 |
| 34.3 to 36.3 | 1.6 | 8.4 | 23.7 | 41.5 | 55.8 | 22.7 |
| 36.3 to 38.3 | 2.3 | 13.4 | 35.6 | 60.8 | 85.2 | 33.7 |
| 38.3 to 40.3 | 1.5 | 8.3 | 22.5 | 36.5 | 52.7 | 20.2 |
| 40.3 to 42.4 | 1.7 | 8.5 | 22.9 | 40.1 | 57.7 | 22.1 |
| 42.4 to 44.4 | 1.2 | 6.5 | 18.3 | 31.1 | 45.3 | 16.7 |
| 44.4 to 46.4 | 0.4 | 2.5 | 6.8 | 12.1 | 16.8 | 6.4 |
| 46.4 to 48.4 | 1.1 | 7.0 | 17.7 | 32.2 | 45.1 | 16.4 |
| 48.4 to 50.4 | 0.5 | 2.8 | 7.7 | 13.5 | 19.3 | 7.2 |
| 50.4 to 52.4 | 0.5 | 2.9 | 7.8 | 13.5 | 17.9 | 7.1 |
| 52.4 to 54.5 | 0.3 | 1.6 | 4.5 | 7.3 | 10.7 | 3.9 |
| 54.5 to 56.5 | 0.7 | 3.1 | 8.3 | 15.3 | 21.3 | 8.1 |
| 56.5 to 58.5 | 0.4 | 2.1 | 5.5 | 9.5 | 13.1 | 5.1 |
| 58.5 to 60.5 | 0.6 | 3.0 | 8.0 | 13.9 | 20.8 | 7.5 |
| 60.5 to 62.5 | 0.5 | 2.7 | 7.3 | 12.7 | 16.6 | 6.2 |
| 66.6 to 68.6 | 0.6 | 3.3 | 9.1 | 15.5 | 23.8 | 7.2 |
| 70.6 to 72.6 | 0.8 | 4.4 | 12.0 | 20.4 | 29.3 | 8.8 |
| 72.6 to 74.6 | 0.0 | 0.3 | 1.0 | 1.1 | 1.9 | 0.6 |
| 74.6 to 76.6 | 0.3 | 1.4 | 3.8 | 5.8 | 10.1 | 2.8 |
| 76.6 to 78.7 | 0.3 | 1.4 | 3.7 | 6.2 | 10.3 | 2.9 |

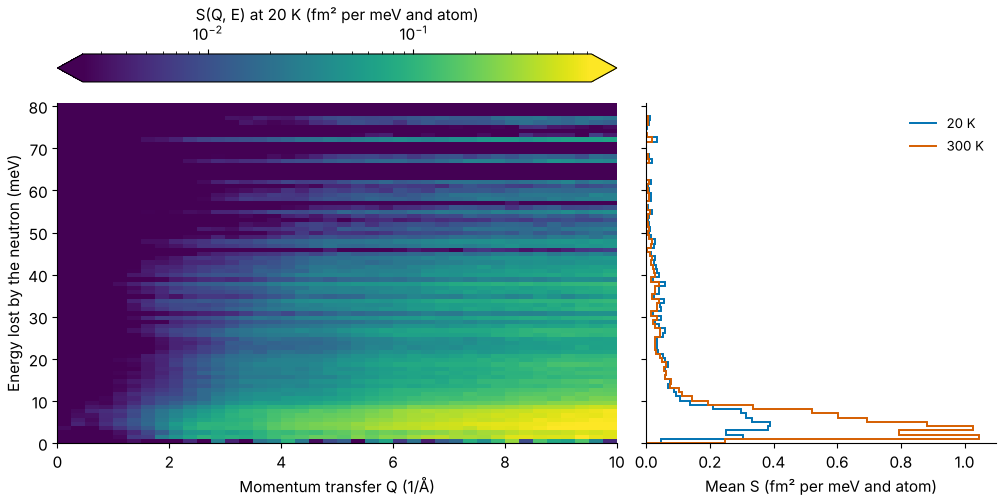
The coherent one-phonon scattering by a powder of F1-16 at 20 K (left, on a logarithmic scale), and its mean over Q from 2 to 10 1/Å at two temperatures (right). The speckle comes from sampling 100 vectors in each shell of Q.

These are the peaks of the mean spectrum at 20 K. A peak is a bin, 1.01 meV wide, that stands over three combined standard errors above the dip between it and any higher one. The search starts after the first bin that lies wholly above 0.1 THz, and at most the ten highest are listed.

| Energy (meV) | THz | S (fm² per meV and atom) | Standard error of S over ten batches of directions |
| --- | --- | --- | --- |
| 4.5 | 1.10 | 0.3901 | ±0.0039 |
| 14.6 | 3.54 | 0.0734 | ±0.0007 |
| 16.6 | 4.02 | 0.0633 | ±0.0009 |
| 18.7 | 4.51 | 0.0688 | ±0.0006 |
| 26.7 | 6.46 | 0.0588 | ±0.0007 |
| 29.7 | 7.19 | 0.0477 | ±0.0005 |
| 31.8 | 7.68 | 0.0478 | ±0.0005 |
| 33.8 | 8.17 | 0.0559 | ±0.0008 |
| 37.8 | 9.14 | 0.0574 | ±0.0009 |
| 39.8 | 9.63 | 0.0390 | ±0.0004 |

### Limits

As a test, six supercells were drawn from the harmonic phonons' own distribution of displacements, with zero-point motion. This is the rms force that the harmonic constants miss in them, as a share of the whole, at the first of 100, 300 and 600 K where it passes 40%. The test's supercell is smaller than the phonons', and has harmonic constants of its own. A large share need not shift an element's mean frequency much.

| T (K) | All atoms of F1-16 | O | Na | K | Ag | Hg | Tl |
| --- | --- | --- | --- | --- | --- | --- | --- |
| 600 | 56% | 57% | 55% | 66% | 65% | 48% | 48% |

The bars cover the sampling alone. Incoherent scattering, absorption, scattering by several phonons and the modes' widths are left out, as is which Q and E an instrument can reach. In F1-16 56% of the rms force at 600 K isn't harmonic, so its values at that temperature and above are rough. No separate long-range electric term is added to the phonons, so the splitting of longitudinal from transverse optical modes is missing at Γ and rough near it. Neutrons are strongly absorbed by natural Hg, and that absorption is left out.

## Powder patterns and thermal motion of polymorph F1-16

DFT here is VASP in r²SCAN+rVV10.

The phonons here are calculated in the learned interatomic potential that was used for the structure search.

A powder pattern is how a laboratory would recognise the phase. The lines' places follow from the cell by Bragg's law, λ = 2d sin θ, and their strengths from the structure factor F = Σ f·exp(−2π² g·U·g)·exp(2πi g·r), summed over the atoms. Here g is the reciprocal vector of length 1/d, r an atom's place, U its tensor of mean square displacements, and f its scattering strength. For X-rays f starts at the atomic number and falls with sin θ/λ, and for neutrons it's a fixed length, which doesn't grow with the atomic number. Both come from standard tables for neutral, natural atoms. The wavelength is set to λ = 1.5406 Å (copper Kα₁) throughout.

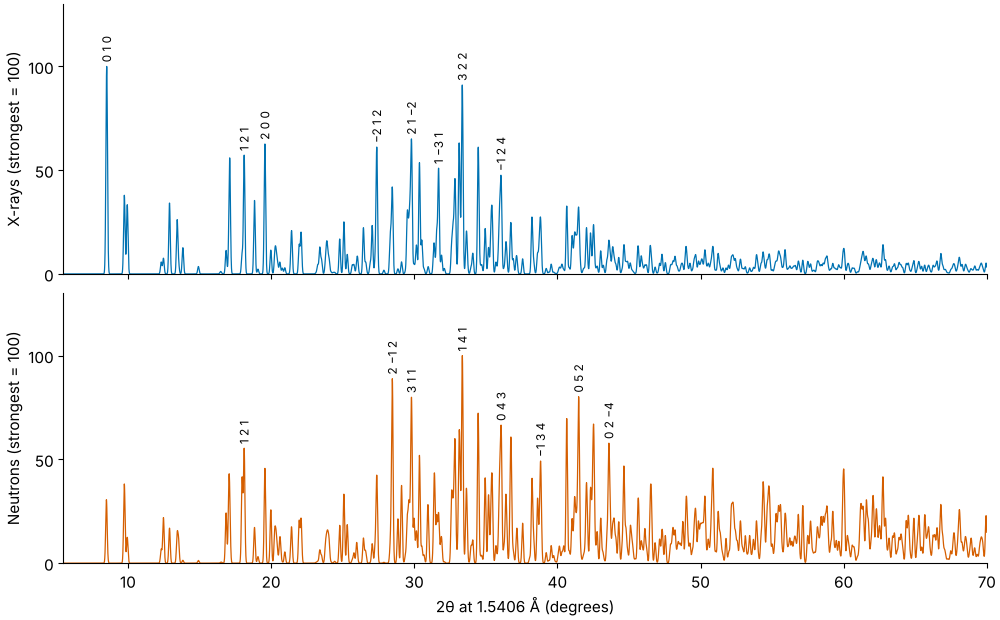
The calculated powder pattern of F1-16, for X-rays (top) and neutrons (bottom). Lines are given a full width of 0.12°, and some strong peaks are labelled, in the conventional cell of F1-16, by the reflection that adds the most at their top.

### Polymorph F1-16

DFT's static cell, in P1, has a = 9.106, b = 10.922 and c = 10.929 Å, with α = 71.1°, β = 83.1° and γ = 83.9°. The thermal strain comes from the learned potential's phonons in twelve strained cells. To first order it is the elastic compliance times Σ E·γ/V, where E is a mode's energy with its zero-point part, γ its Grüneisen tensor and V the volume. At 300 K that gives 0.61%, 0.58% and 1.13% along a, b and c. The cell then has a = 9.162, b = 10.985 and c = 11.053 Å, with α = 71.0°, β = 82.9° and γ = 83.7°, which is 2.2% larger in volume. The fractional coordinates are left as DFT's.

#### Thermal motion

An atom of mass m has U = Σ E·e·e*/(m·ω²), averaged over the mesh's wave vectors and summed over the branches, where E is a mode's energy with its zero-point part and e the atom's part of its eigenvector. These come from the learned potential's harmonic phonons, on a mesh of 8×6×6. A finite mesh misses a little of the longest waves' motion. At 300 K the distinct sites have the following, in Å², with B = 8π²U for the mean.

| Element and Wyckoff letter | x | y | z | Least U | Middle | Greatest | Mean U | B |
| --- | --- | --- | --- | --- | --- | --- | --- | --- |
| O a | 0.2755 | 0.8395 | 0.0889 | 0.0125 | 0.0235 | 0.0458 | 0.0273 | 2.15 |
| O a | 0.1292 | 0.2656 | 0.7839 | 0.0132 | 0.0150 | 0.0204 | 0.0162 | 1.28 |
| O a | 0.6305 | 0.7309 | 0.9744 | 0.0102 | 0.0140 | 0.0184 | 0.0142 | 1.12 |
| O a | 0.5120 | 0.3507 | 0.5973 | 0.0119 | 0.0161 | 0.0195 | 0.0158 | 1.25 |
| O a | 0.8967 | 0.2452 | 0.0550 | 0.0110 | 0.0184 | 0.0193 | 0.0163 | 1.28 |
| O a | 0.5026 | 0.0365 | 0.8486 | 0.0113 | 0.0147 | 0.0196 | 0.0152 | 1.20 |
| O a | 0.0306 | 0.5248 | 0.9868 | 0.0115 | 0.0158 | 0.0256 | 0.0176 | 1.39 |
| O a | 0.0864 | 0.1395 | 0.5334 | 0.0111 | 0.0134 | 0.0338 | 0.0194 | 1.53 |
| O a | 0.4590 | 0.2295 | 0.3704 | 0.0109 | 0.0135 | 0.0167 | 0.0137 | 1.08 |
| O a | 0.9339 | 0.6644 | 0.2484 | 0.0128 | 0.0175 | 0.0181 | 0.0161 | 1.27 |
| O a | 0.8053 | 0.9717 | 0.3704 | 0.0154 | 0.0168 | 0.0321 | 0.0214 | 1.69 |
| O a | 0.9673 | 0.8120 | 0.8073 | 0.0112 | 0.0202 | 0.0372 | 0.0229 | 1.81 |
| O a | 0.1958 | 0.2783 | 0.1777 | 0.0114 | 0.0181 | 0.0298 | 0.0198 | 1.56 |
| O a | 0.3461 | 0.5970 | 0.7047 | 0.0126 | 0.0175 | 0.0208 | 0.0170 | 1.34 |
| O a | 0.4925 | 0.0908 | 0.1723 | 0.0098 | 0.0150 | 0.0204 | 0.0151 | 1.19 |
| O a | 0.2531 | 0.4846 | 0.4027 | 0.0110 | 0.0148 | 0.0188 | 0.0149 | 1.18 |
| O a | 0.8488 | 0.9419 | 0.0420 | 0.0129 | 0.0154 | 0.0225 | 0.0169 | 1.34 |
| O a | 0.8190 | 0.1403 | 0.7250 | 0.0100 | 0.0156 | 0.0196 | 0.0151 | 1.19 |
| Na a | 0.7448 | 0.0889 | 0.1643 | 0.0138 | 0.0171 | 0.0251 | 0.0187 | 1.47 |
| Na a | 0.9270 | 0.1410 | 0.9059 | 0.0136 | 0.0160 | 0.0193 | 0.0163 | 1.29 |
| Na a | 0.2095 | 0.2896 | 0.3793 | 0.0113 | 0.0143 | 0.0186 | 0.0147 | 1.16 |
| Na a | 0.7450 | 0.9385 | 0.8491 | 0.0128 | 0.0150 | 0.0230 | 0.0169 | 1.34 |
| Na a | 0.8774 | 0.7044 | 0.0230 | 0.0148 | 0.0194 | 0.0258 | 0.0200 | 1.58 |
| Na a | 0.1631 | 0.6698 | 0.8311 | 0.0163 | 0.0173 | 0.0291 | 0.0209 | 1.65 |
| Na a | 0.2697 | 0.4381 | 0.6310 | 0.0139 | 0.0156 | 0.0202 | 0.0166 | 1.31 |
| K a | 0.2990 | 0.7261 | 0.3361 | 0.0155 | 0.0328 | 0.0497 | 0.0327 | 2.58 |
| K a | 0.1995 | 0.5699 | 0.1480 | 0.0146 | 0.0219 | 0.0234 | 0.0200 | 1.58 |
| K a | 0.3511 | 0.1432 | 0.6382 | 0.0147 | 0.0172 | 0.0258 | 0.0192 | 1.52 |
| K a | 0.2912 | 0.1235 | 0.0010 | 0.0157 | 0.0198 | 0.0216 | 0.0190 | 1.50 |
| K a | 0.7215 | 0.1653 | 0.4821 | 0.0179 | 0.0233 | 0.0376 | 0.0263 | 2.08 |
| K a | 0.5616 | 0.8870 | 0.1085 | 0.0112 | 0.0190 | 0.0307 | 0.0203 | 1.60 |
| K a | 0.0795 | 0.0582 | 0.3230 | 0.0180 | 0.0281 | 0.0409 | 0.0290 | 2.29 |
| Ag a | 0.7597 | 0.5225 | 0.2952 | 0.0117 | 0.0240 | 0.0406 | 0.0255 | 2.01 |
| Ag a | 0.5705 | 0.5335 | 0.0963 | 0.0110 | 0.0173 | 0.0253 | 0.0179 | 1.41 |
| Ag a | 0.4519 | 0.4803 | 0.8778 | 0.0136 | 0.0268 | 0.0386 | 0.0263 | 2.08 |
| Ag a | 0.3657 | 0.8050 | 0.5932 | 0.0123 | 0.0305 | 0.0625 | 0.0351 | 2.77 |
| Ag a | 0.8550 | 0.5009 | 0.6863 | 0.0100 | 0.0237 | 0.0455 | 0.0264 | 2.08 |
| Ag a | 0.7131 | 0.3639 | 0.9556 | 0.0139 | 0.0190 | 0.0262 | 0.0197 | 1.56 |
| Ag a | 0.0077 | 0.5264 | 0.4441 | 0.0127 | 0.0175 | 0.0346 | 0.0216 | 1.71 |
| Hg a | 0.0632 | 0.8912 | 0.0604 | 0.0108 | 0.0136 | 0.0209 | 0.0151 | 1.19 |
| Hg a | 0.0300 | 0.9724 | 0.6713 | 0.0099 | 0.0154 | 0.0245 | 0.0166 | 1.31 |
| Hg a | 0.4373 | 0.0020 | 0.3826 | 0.0112 | 0.0192 | 0.0229 | 0.0177 | 1.40 |
| Hg a | 0.7252 | 0.6400 | 0.8283 | 0.0093 | 0.0176 | 0.0343 | 0.0204 | 1.61 |
| Hg a | 0.6765 | 0.8545 | 0.5924 | 0.0163 | 0.0259 | 0.0424 | 0.0282 | 2.23 |
| Hg a | 0.8585 | 0.8139 | 0.3165 | 0.0130 | 0.0153 | 0.0188 | 0.0157 | 1.24 |
| Hg a | 0.0274 | 0.7250 | 0.5797 | 0.0154 | 0.0297 | 0.0726 | 0.0392 | 3.10 |
| Hg a | 0.0745 | 0.3962 | 0.8847 | 0.0117 | 0.0138 | 0.0197 | 0.0151 | 1.19 |
| Tl a | 0.4403 | 0.2963 | 0.1485 | 0.0090 | 0.0098 | 0.0130 | 0.0106 | 0.84 |
| Tl a | 0.9655 | 0.2894 | 0.6170 | 0.0089 | 0.0120 | 0.0197 | 0.0135 | 1.07 |
| Tl a | 0.4921 | 0.4271 | 0.3777 | 0.0092 | 0.0103 | 0.0129 | 0.0108 | 0.85 |
| Tl a | 0.9500 | 0.3616 | 0.1771 | 0.0131 | 0.0142 | 0.0166 | 0.0146 | 1.15 |
| Tl a | 0.4068 | 0.8450 | 0.8680 | 0.0098 | 0.0164 | 0.0192 | 0.0151 | 1.19 |
| Tl a | 0.5764 | 0.5644 | 0.5759 | 0.0130 | 0.0196 | 0.0223 | 0.0183 | 1.44 |
| Tl a | 0.6001 | 0.2328 | 0.8008 | 0.0091 | 0.0120 | 0.0126 | 0.0113 | 0.89 |

| T (K) | Mean U of O | Mean U of Na | Mean U of K | Mean U of Ag | Mean U of Hg | Mean U of Tl |
| --- | --- | --- | --- | --- | --- | --- |
| 0 | 0.0044 | 0.0043 | 0.0040 | 0.0024 | 0.0017 | 0.0013 |
| 100 | 0.0075 | 0.0073 | 0.0088 | 0.0085 | 0.0072 | 0.0047 |
| 200 | 0.0123 | 0.0123 | 0.0161 | 0.0165 | 0.0141 | 0.0090 |
| 300 | 0.0175 | 0.0177 | 0.0238 | 0.0246 | 0.0210 | 0.0135 |
| 400 | 0.0229 | 0.0233 | 0.0315 | 0.0328 | 0.0280 | 0.0179 |
| 600 | 0.0338 | 0.0346 | 0.0470 | 0.0491 | 0.0419 | 0.0268 |
| 900 | 0.0503 | 0.0516 | 0.0704 | 0.0736 | 0.0628 | 0.0402 |

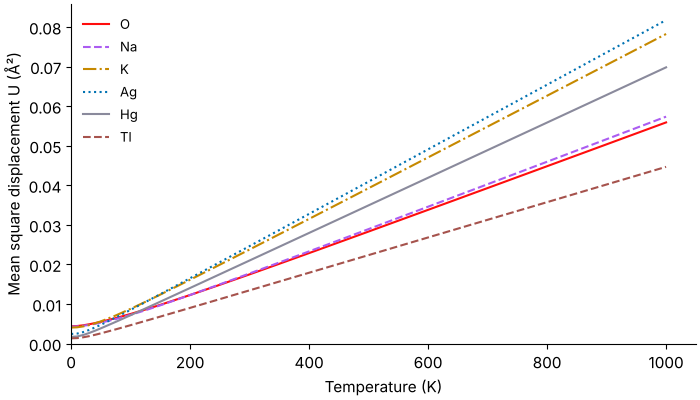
The harmonic mean square displacement along one direction in F1-16, averaged over directions and over each element's atoms. What remains at 0 K is zero-point motion.

#### The strongest X-ray line, worked through

For 0 1 0, d = 10.3558 Å, so 2θ = 8.53° and sin θ/λ = 0.0483 per Å. Each element's sum is over its atoms in the calculated cell of 54, and holds their phases and thermal factors.

| Element | f (electrons) | Sum, real part | Imaginary part |
| --- | --- | --- | --- |
| O | 7.81 | 1.774 | 2.290 |
| Na | 10.60 | 0.470 | 0.441 |
| K | 18.25 | 2.471 | 0.634 |
| Ag | 46.20 | −5.241 | −0.581 |
| Hg | 78.97 | 2.168 | −3.644 |
| Tl | 79.88 | −2.318 | 2.903 |

Adding f times each sum gives |F| = 198.1 electrons. The line's strength is |F|² times the number of equivalent reflections, 2, times the Lorentz and polarisation factor (1 + cos²2θ)/(sin²θ·cos θ) = 358.5. Neutrons have the same form without the factor 1 + cos²2θ.

#### Lines

From 2θ = 3.1° to 70°, 789 distinct reflections reach 1% of the strongest for X-rays or for neutrons. These are the 150 strongest. Reflections that overlap are listed apart.

| h k l | d (Å) | 2θ (°) | Equivalents | X-ray F (electrons) | X-ray strength (strongest = 100) | Neutron F (fm) | Neutron strength (strongest = 100) |
| --- | --- | --- | --- | --- | --- | --- | --- |
| 0 0 1 | 10.4018 | 8.49 | 2 | 163.8 | 69.0 | 20.1 | 32.2 |
| 0 1 0 | 10.3558 | 8.53 | 2 | 198.1 | 100.0 | 7.5 | 4.5 |
| 1 0 0 | 9.0659 | 9.75 | 2 | 175.4 | 59.9 | 27.1 | 44.6 |
| 0 1 1 | 8.8799 | 9.95 | 2 | 168.1 | 52.7 | 15.8 | 14.5 |
| 1 1 0 | 7.0862 | 12.48 | 2 | 100.5 | 11.9 | 26.2 | 25.6 |
| 1 1 1 | 6.8549 | 12.90 | 2 | 221.2 | 54.0 | 23.8 | 19.7 |
| 1 −1 0 | 6.5840 | 13.44 | 2 | 198.6 | 40.1 | 22.0 | 15.5 |
| 0 1 −1 | 6.3950 | 13.84 | 2 | 144.5 | 20.0 | 7.3 | 1.6 |
| 1 −1 1 | 5.2555 | 16.86 | 2 | 167.2 | 17.9 | 37.1 | 28.3 |
| 1 1 −1 | 5.1964 | 17.05 | 2 | 115.2 | 8.3 | 41.6 | 34.8 |
| 0 2 0 | 5.1779 | 17.11 | 2 | 366.7 | 83.6 | 35.1 | 24.5 |
| 1 1 2 | 4.9307 | 17.98 | 2 | 162.2 | 14.8 | 51.2 | 47.4 |
| 1 2 1 | 4.8916 | 18.12 | 2 | 404.2 | 90.2 | 59.9 | 63.8 |
| 1 0 2 | 4.7060 | 18.84 | 2 | 331.4 | 56.0 | 34.9 | 20.1 |
| 2 0 0 | 4.5329 | 19.57 | 2 | 458.5 | 99.1 | 59.1 | 53.4 |
| 0 2 2 | 4.4400 | 19.98 | 2 | 200.5 | 18.1 | 45.2 | 30.1 |
| 1 −2 0 | 4.3594 | 20.36 | 2 | 171.7 | 12.8 | 31.2 | 13.8 |
| 0 2 −1 | 4.1412 | 21.44 | 2 | 259.7 | 26.3 | 34.5 | 15.2 |
| 2 −1 0 | 4.0440 | 21.96 | 2 | 241.4 | 21.6 | 43.8 | 23.5 |
| 2 0 −1 | 4.0196 | 22.10 | 2 | 291.8 | 31.2 | 45.1 | 24.6 |
| 1 2 −1 | 3.7982 | 23.40 | 2 | 246.9 | 19.8 | 25.9 | 7.3 |
| 2 0 2 | 3.5881 | 24.79 | 2 | 304.1 | 26.6 | 46.9 | 21.3 |
| 1 1 3 | 3.5474 | 25.08 | 2 | 341.8 | 32.8 | 60.2 | 34.3 |
| 1 3 1 | 3.5146 | 25.32 | 2 | 232.6 | 14.9 | 48.3 | 21.7 |
| 1 2 3 | 3.3670 | 26.45 | 2 | 373.3 | 35.0 | 40.3 | 13.9 |
| 2 −2 0 | 3.2920 | 27.06 | 2 | 391.6 | 36.7 | 36.6 | 11.0 |
| −2 1 2 | 3.2563 | 27.37 | 2 | 476.7 | 53.1 | 59.5 | 28.3 |
| −1 1 3 | 3.2519 | 27.40 | 2 | 427.3 | 42.6 | 52.1 | 21.7 |
| 1 −3 0 | 3.1494 | 28.31 | 2 | 319.8 | 22.2 | 27.9 | 5.8 |
| 1 0 −3 | 3.1416 | 28.39 | 2 | 280.2 | 17.0 | 44.6 | 14.9 |
| 2 −1 2 | 3.1323 | 28.47 | 2 | 534.7 | 61.5 | 116.0 | 100.0 |
| 2 2 −1 | 3.0912 | 28.86 | 2 | 136.4 | 3.9 | 58.7 | 24.9 |
| −1 2 3 | 3.0648 | 29.11 | 2 | 145.6 | 4.3 | 67.5 | 32.5 |
| 2 −2 1 | 3.0247 | 29.51 | 2 | 355.8 | 25.2 | 44.4 | 13.7 |
| 3 0 0 | 3.0220 | 29.54 | 2 | 307.8 | 18.8 | 36.1 | 9.1 |
| 0 1 −3 | 3.0129 | 29.63 | 2 | 384.6 | 29.2 | 64.4 | 28.6 |
| 1 2 −2 | 3.0041 | 29.71 | 2 | 396.0 | 30.8 | 41.4 | 11.8 |
| 3 1 1 | 2.9950 | 29.81 | 2 | 402.1 | 31.5 | 89.5 | 54.7 |
| 2 1 −2 | 2.9942 | 29.82 | 2 | 574.3 | 64.2 | 72.6 | 35.9 |
| 3 0 1 | 2.9778 | 29.98 | 2 | 189.3 | 6.9 | 60.5 | 24.7 |
| 0 3 3 | 2.9600 | 30.17 | 2 | 185.3 | 6.5 | 46.4 | 14.4 |
| 2 2 3 | 2.9414 | 30.36 | 2 | 587.8 | 64.7 | 86.0 | 48.7 |
| 1 3 3 | 2.9412 | 30.37 | 2 | 326.1 | 19.9 | 42.5 | 11.9 |
| 2 3 2 | 2.9257 | 30.53 | 2 | 370.3 | 25.4 | 37.9 | 9.3 |
| 2 0 3 | 2.8879 | 30.94 | 2 | 98.8 | 1.8 | 59.9 | 22.8 |
| 1 3 −1 | 2.8838 | 30.99 | 2 | 154.5 | 4.3 | 45.7 | 13.3 |
| 2 3 0 | 2.8498 | 31.36 | 2 | 310.6 | 16.9 | 48.4 | 14.5 |
| 3 −1 0 | 2.8449 | 31.42 | 2 | 243.0 | 10.3 | 82.3 | 41.8 |
| 3 0 −1 | 2.8316 | 31.57 | 2 | 426.4 | 31.3 | 64.9 | 25.7 |
| 1 −3 1 | 2.8202 | 31.70 | 2 | 681.4 | 79.3 | 67.0 | 27.3 |
| 3 1 2 | 2.8022 | 31.91 | 2 | 285.1 | 13.7 | 46.1 | 12.7 |
| −3 1 1 | 2.7432 | 32.62 | 2 | 331.9 | 17.7 | 67.3 | 26.1 |
| 0 1 4 | 2.7352 | 32.71 | 2 | 446.5 | 31.8 | 68.4 | 26.8 |
| 3 0 2 | 2.7264 | 32.82 | 2 | 517.9 | 42.5 | 91.5 | 47.7 |
| 0 4 1 | 2.7227 | 32.87 | 2 | 448.0 | 31.7 | 66.4 | 25.0 |
| −1 3 3 | 2.7017 | 33.13 | 2 | 762.4 | 90.2 | 101.4 | 57.5 |
| −2 3 1 | 2.6956 | 33.21 | 2 | 384.0 | 22.8 | 72.4 | 29.2 |
| 1 4 1 | 2.6845 | 33.35 | 2 | 588.7 | 53.0 | 103.0 | 58.6 |
| 3 2 2 | 2.6839 | 33.36 | 2 | 647.4 | 64.1 | 80.7 | 35.9 |
| 0 4 2 | 2.6814 | 33.39 | 2 | 331.5 | 16.8 | 61.8 | 21.0 |
| 1 4 2 | 2.6635 | 33.62 | 2 | 333.3 | 16.7 | 67.3 | 24.7 |
| 2 3 3 | 2.6594 | 33.67 | 2 | 372.0 | 20.7 | 66.2 | 23.8 |
| 2 −2 2 | 2.6277 | 34.09 | 2 | 326.8 | 15.6 | 48.7 | 12.6 |
| 0 0 4 | 2.6004 | 34.46 | 2 | 672.3 | 64.4 | 116.5 | 70.6 |
| 2 2 −2 | 2.5982 | 34.49 | 2 | 505.2 | 36.3 | 55.7 | 16.1 |
| 1 0 4 | 2.5643 | 34.96 | 2 | 418.1 | 24.1 | 87.2 | 38.5 |
| 2 3 −1 | 2.5482 | 35.19 | 2 | 383.6 | 20.0 | 87.5 | 38.3 |
| −1 4 1 | 2.5370 | 35.35 | 2 | 371.6 | 18.6 | 36.3 | 6.5 |
| 0 2 −3 | 2.5335 | 35.40 | 2 | 375.2 | 18.9 | 62.3 | 19.2 |
| 0 3 −2 | 2.5302 | 35.45 | 2 | 334.9 | 15.0 | 64.2 | 20.3 |
| 3 −2 0 | 2.5297 | 35.46 | 2 | 364.5 | 17.8 | 50.4 | 12.5 |
| 3 −1 2 | 2.4972 | 35.93 | 2 | 353.0 | 16.2 | 55.8 | 15.0 |
| 1 3 4 | 2.4949 | 35.97 | 2 | 318.9 | 13.2 | 57.7 | 16.0 |
| −3 1 2 | 2.4945 | 35.97 | 2 | 325.6 | 13.7 | 54.0 | 14.0 |
| −1 2 4 | 2.4893 | 36.05 | 2 | 398.0 | 20.4 | 53.1 | 13.5 |
| −1 4 2 | 2.4881 | 36.07 | 2 | 286.7 | 10.6 | 61.7 | 18.2 |
| 1 4 3 | 2.4873 | 36.08 | 2 | 323.3 | 13.5 | 53.2 | 13.5 |
| 0 4 3 | 2.4864 | 36.09 | 2 | 394.8 | 20.1 | 72.4 | 25.0 |
| 3 2 −1 | 2.4669 | 36.39 | 2 | 357.9 | 16.2 | 71.8 | 24.3 |
| 1 3 −2 | 2.4425 | 36.77 | 2 | 347.7 | 14.9 | 85.8 | 34.0 |
| 3 −2 1 | 2.4161 | 37.18 | 2 | 246.2 | 7.3 | 60.1 | 16.3 |
| 3 0 3 | 2.3921 | 37.57 | 2 | 264.0 | 8.2 | 62.3 | 17.3 |
| 2 0 4 | 2.3530 | 38.22 | 2 | 532.3 | 32.2 | 68.7 | 20.3 |
| 0 1 −4 | 2.3522 | 38.23 | 2 | 307.8 | 10.7 | 78.4 | 26.5 |
| −2 3 3 | 2.3299 | 38.61 | 2 | 357.2 | 14.2 | 87.9 | 32.6 |
| 2 4 0 | 2.3234 | 38.72 | 2 | 369.4 | 15.0 | 48.4 | 9.8 |
| −1 3 4 | 2.3185 | 38.81 | 2 | 366.6 | 14.7 | 70.1 | 20.6 |
| −1 4 3 | 2.3175 | 38.83 | 2 | 210.2 | 4.8 | 57.5 | 13.8 |
| 1 −1 4 | 2.3154 | 38.86 | 2 | 384.6 | 16.2 | 71.9 | 21.6 |
| 2 3 −2 | 2.2174 | 40.65 | 2 | 714.6 | 50.5 | 143.7 | 79.5 |
| 4 1 2 | 2.1981 | 41.03 | 2 | 424.9 | 17.5 | 65.7 | 16.4 |
| 1 2 5 | 2.1897 | 41.19 | 2 | 402.5 | 15.6 | 54.0 | 11.0 |
| 0 5 2 | 2.1758 | 41.47 | 2 | 511.8 | 24.8 | 108.7 | 43.9 |
| 1 5 2 | 2.1742 | 41.50 | 2 | 386.6 | 14.1 | 80.1 | 23.8 |
| 1 1 5 | 2.1739 | 41.51 | 2 | 233.8 | 5.2 | 71.3 | 18.8 |
| 2 −1 4 | 2.1485 | 42.02 | 2 | 433.6 | 17.3 | 84.4 | 25.9 |
| 4 2 2 | 2.1474 | 42.04 | 2 | 431.7 | 17.1 | 67.3 | 16.4 |
| 4 2 0 | 2.1351 | 42.30 | 2 | 194.7 | 3.4 | 60.4 | 13.1 |
| 3 4 1 | 2.1344 | 42.31 | 2 | 533.0 | 25.7 | 76.5 | 21.0 |
| 0 3 −3 | 2.1317 | 42.37 | 2 | 206.9 | 3.9 | 63.3 | 14.3 |
| 4 1 −1 | 2.1282 | 42.44 | 2 | 192.7 | 3.3 | 66.6 | 15.9 |
| −3 3 2 | 2.1261 | 42.48 | 2 | 242.8 | 5.3 | 65.0 | 15.1 |
| −4 1 1 | 2.1242 | 42.52 | 2 | 539.3 | 26.0 | 107.9 | 41.4 |
| 2 4 −1 | 2.1223 | 42.56 | 2 | 303.2 | 8.2 | 85.1 | 25.7 |
| 1 3 5 | 2.1120 | 42.78 | 2 | 254.3 | 5.7 | 70.1 | 17.3 |
| 0 3 5 | 2.1003 | 43.03 | 2 | 413.5 | 14.9 | 80.6 | 22.6 |
| 0 2 −4 | 2.0750 | 43.58 | 2 | 482.9 | 19.7 | 117.2 | 46.8 |
| 3 3 4 | 2.0735 | 43.62 | 2 | 169.3 | 2.4 | 64.1 | 14.0 |
| 2 5 2 | 2.0577 | 43.97 | 2 | 331.7 | 9.1 | 79.9 | 21.4 |
| 1 5 0 | 2.0524 | 44.09 | 2 | 283.4 | 6.6 | 62.6 | 13.1 |
| 1 4 −2 | 2.0282 | 44.64 | 2 | 292.1 | 6.8 | 92.7 | 28.0 |
| 4 −2 0 | 2.0220 | 44.79 | 2 | 307.3 | 7.5 | 73.6 | 17.6 |
| −1 3 5 | 1.9859 | 45.65 | 2 | 320.9 | 7.9 | 64.8 | 13.2 |
| 4 0 3 | 1.9843 | 45.68 | 2 | 236.5 | 4.3 | 66.1 | 13.7 |
| −3 3 3 | 1.9774 | 45.85 | 2 | 416.1 | 13.1 | 60.8 | 11.5 |
| 1 4 5 | 1.9670 | 46.11 | 2 | 286.4 | 6.1 | 77.8 | 18.7 |
| 4 1 −2 | 1.9523 | 46.48 | 2 | 473.6 | 16.4 | 67.0 | 13.7 |
| 0 4 5 | 1.9516 | 46.49 | 2 | 194.0 | 2.8 | 76.8 | 18.0 |
| 0 5 4 | 1.9489 | 46.56 | 2 | 333.0 | 8.1 | 80.7 | 19.8 |
| 4 −1 3 | 1.8658 | 48.77 | 2 | 261.0 | 4.5 | 88.9 | 22.2 |
| 1 −5 1 | 1.8574 | 49.00 | 2 | 423.6 | 11.7 | 89.3 | 22.2 |
| −4 3 1 | 1.8347 | 49.65 | 2 | 310.8 | 6.1 | 70.8 | 13.7 |
| 4 −3 0 | 1.8334 | 49.69 | 2 | 331.6 | 6.9 | 69.9 | 13.3 |
| 0 2 6 | 1.8276 | 49.86 | 2 | 299.4 | 5.6 | 77.6 | 16.3 |
| 1 6 2 | 1.8234 | 49.98 | 2 | 286.6 | 5.1 | 80.6 | 17.5 |
| −2 5 3 | 1.8125 | 50.30 | 2 | 339.0 | 7.0 | 78.0 | 16.2 |
| 1 6 1 | 1.7951 | 50.82 | 2 | 327.7 | 6.4 | 75.7 | 15.0 |
| 4 0 4 | 1.7940 | 50.85 | 2 | 298.9 | 5.3 | 82.2 | 17.7 |
| 1 4 −3 | 1.7822 | 51.22 | 2 | 435.6 | 11.1 | 75.6 | 14.8 |
| 3 5 4 | 1.7534 | 52.12 | 2 | 332.1 | 6.2 | 73.7 | 13.7 |
| −1 2 6 | 1.7496 | 52.24 | 2 | 333.5 | 6.2 | 72.5 | 13.2 |
| 0 5 −2 | 1.7436 | 52.44 | 2 | 400.2 | 8.9 | 75.3 | 14.1 |
| 1 6 4 | 1.7224 | 53.13 | 2 | 303.5 | 5.0 | 77.3 | 14.6 |
| −4 3 3 | 1.6864 | 54.36 | 2 | 350.6 | 6.3 | 96.2 | 21.7 |
| 2 4 6 | 1.6835 | 54.46 | 2 | 347.7 | 6.2 | 91.8 | 19.7 |
| −3 1 5 | 1.6782 | 54.64 | 2 | 399.6 | 8.1 | 101.2 | 23.8 |
| −3 5 2 | 1.6752 | 54.75 | 2 | 255.0 | 3.3 | 87.7 | 17.9 |
| 5 0 3 | 1.6725 | 54.85 | 2 | 276.4 | 3.8 | 81.3 | 15.3 |
| −4 4 1 | 1.6603 | 55.28 | 2 | 334.3 | 5.5 | 86.4 | 17.1 |
| 5 3 0 | 1.6565 | 55.42 | 2 | 324.3 | 5.2 | 77.4 | 13.6 |
| −5 1 2 | 1.6518 | 55.59 | 2 | 376.7 | 6.9 | 83.0 | 15.6 |
| 1 5 6 | 1.6188 | 56.83 | 2 | 415.2 | 8.0 | 106.6 | 24.8 |
| 2 −5 2 | 1.6108 | 57.14 | 2 | 438.7 | 8.8 | 108.7 | 25.7 |
| 2 −6 0 | 1.5747 | 58.57 | 2 | 375.1 | 6.1 | 100.9 | 21.3 |
| 5 4 0 | 1.5397 | 60.04 | 2 | 483.2 | 9.6 | 115.5 | 26.8 |
| 5 1 −3 | 1.5139 | 61.17 | 2 | 310.9 | 3.8 | 90.1 | 15.9 |
| 6 2 1 | 1.5043 | 61.60 | 2 | 267.0 | 2.8 | 89.2 | 15.4 |
| 5 2 5 | 1.4938 | 62.08 | 2 | 334.6 | 4.3 | 94.5 | 17.1 |
| 1 −7 0 | 1.4432 | 64.52 | 2 | 221.1 | 1.7 | 85.2 | 13.1 |
| 3 7 1 | 1.4208 | 65.66 | 2 | 375.0 | 4.7 | 98.7 | 17.2 |

### Limits

As a test, six supercells were drawn from the harmonic phonons' own distribution of displacements, with zero-point motion. This is the rms force that the harmonic constants miss in them, as a share of the whole, at the first of 100, 300 and 600 K where it passes 40%. The test's supercell is smaller than the phonons', and has harmonic constants of its own. A large share need not shift an element's mean frequency much.

| T (K) | All atoms of F1-16 | O | Na | K | Ag | Hg | Tl |
| --- | --- | --- | --- | --- | --- | --- | --- |
| 600 | 56% | 57% | 55% | 66% | 65% | 48% | 48% |

Texture, absorption, anomalous scattering and diffuse scattering are left out. Neutrons are strongly absorbed by natural Hg, and that absorption is left out. In F1-16 56% of the rms force at 600 K isn't harmonic, so its values at that temperature and above are rough. No separate long-range electric term is added to the phonons, so the splitting of longitudinal from transverse optical modes is missing at Γ and rough near it.

## Local structure and the atoms' vibrations of polymorph F1-16

The phonons here are calculated in the learned interatomic potential that was used for the structure search.

Total scattering and X-ray absorption fine structure see distances between atoms, blurred by vibration. Neighbours tend to move together, so the blur is less than their separate motions would give. For two atoms joined by the unit vector d, the mean square relative displacement is σ² = d·U₁·d + d·U₂·d − 2⟨(d·u₁)(d·u₂)⟩, where U is an atom's own mean square displacement and the last term is summed over all the phonons with their phases.

### Polymorph F1-16

The phonons are the learned potential's, from a supercell of 2268 atoms and a mesh of 8×6×6 wave vectors. Distances are those of its static structure, with no thermal expansion.

#### Near contacts

Each row is a set of contacts that symmetry makes equal, in the first shell of its two elements. Two elements are listed if their shortest distance is within 1.25 times the larger of their nearest-neighbour distances. A shell ends at the widest gap in their distances that begins within 1.35 times the shortest. σ² is in Å². The last column is the share of the two atoms' separate motion at 300 K that their moving together removes.

| Pair | Length (Å) | In the primitive cell | σ² at 20 K | σ² at 100 K | σ² at 200 K | σ² at 300 K | σ² at 450 K | σ² at 600 K | Correlation |
| --- | --- | --- | --- | --- | --- | --- | --- | --- | --- |
| Na–O | 2.206 | 1 | 0.0044 | 0.0048 | 0.0061 | 0.0077 | 0.0105 | 0.0135 | 66% |
| Na–O | 2.239 | 1 | 0.0054 | 0.0058 | 0.0072 | 0.0092 | 0.0127 | 0.0164 | 75% |
| Na–O | 2.249 | 1 | 0.0053 | 0.0058 | 0.0072 | 0.0093 | 0.0128 | 0.0166 | 71% |
| Na–O | 2.260 | 1 | 0.0055 | 0.0058 | 0.0071 | 0.0091 | 0.0126 | 0.0162 | 67% |
| Na–O | 2.262 | 1 | 0.0058 | 0.0061 | 0.0075 | 0.0097 | 0.0134 | 0.0174 | 70% |
| Na–O | 2.265 | 1 | 0.0054 | 0.0059 | 0.0076 | 0.0099 | 0.0137 | 0.0177 | 70% |
| Na–O | 2.278 | 1 | 0.0057 | 0.0062 | 0.0080 | 0.0104 | 0.0144 | 0.0187 | 72% |
| Na–O | 2.299 | 1 | 0.0060 | 0.0064 | 0.0082 | 0.0106 | 0.0148 | 0.0192 | 63% |
| Na–O | 2.305 | 1 | 0.0063 | 0.0068 | 0.0088 | 0.0116 | 0.0163 | 0.0212 | 68% |
| Na–O | 2.307 | 1 | 0.0063 | 0.0067 | 0.0086 | 0.0113 | 0.0157 | 0.0204 | 66% |
| Na–O | 2.308 | 1 | 0.0056 | 0.0063 | 0.0083 | 0.0109 | 0.0153 | 0.0198 | 54% |
| Na–O | 2.314 | 1 | 0.0065 | 0.0070 | 0.0092 | 0.0122 | 0.0171 | 0.0223 | 67% |
| Na–O | 2.329 | 1 | 0.0064 | 0.0069 | 0.0091 | 0.0120 | 0.0169 | 0.0219 | 59% |
| Na–O | 2.330 | 1 | 0.0065 | 0.0071 | 0.0093 | 0.0123 | 0.0174 | 0.0226 | 65% |
| Na–O | 2.334 | 1 | 0.0065 | 0.0070 | 0.0093 | 0.0123 | 0.0174 | 0.0226 | 60% |
| Na–O | 2.358 | 1 | 0.0072 | 0.0079 | 0.0107 | 0.0144 | 0.0204 | 0.0267 | 60% |
| Na–O | 2.363 | 1 | 0.0069 | 0.0076 | 0.0103 | 0.0138 | 0.0196 | 0.0255 | 54% |
| Na–O | 2.375 | 1 | 0.0070 | 0.0079 | 0.0109 | 0.0147 | 0.0208 | 0.0273 | 55% |
| Na–O | 2.382 | 1 | 0.0072 | 0.0089 | 0.0133 | 0.0184 | 0.0265 | 0.0348 | 49% |
| Na–O | 2.388 | 1 | 0.0076 | 0.0086 | 0.0121 | 0.0164 | 0.0235 | 0.0308 | 52% |
| Na–O | 2.403 | 1 | 0.0073 | 0.0081 | 0.0112 | 0.0151 | 0.0215 | 0.0281 | 52% |
| Na–O | 2.436 | 1 | 0.0084 | 0.0105 | 0.0159 | 0.0223 | 0.0322 | 0.0425 | 47% |
| Na–O | 2.447 | 1 | 0.0077 | 0.0091 | 0.0131 | 0.0180 | 0.0258 | 0.0339 | 43% |
| Na–O | 2.471 | 1 | 0.0091 | 0.0134 | 0.0222 | 0.0317 | 0.0464 | 0.0614 | 32% |
| Na–O | 2.484 | 1 | 0.0081 | 0.0101 | 0.0151 | 0.0210 | 0.0303 | 0.0399 | 38% |
| Na–O | 2.514 | 1 | 0.0089 | 0.0128 | 0.0206 | 0.0292 | 0.0426 | 0.0563 | 29% |
| Na–O | 2.518 | 1 | 0.0102 | 0.0141 | 0.0228 | 0.0325 | 0.0476 | 0.0629 | 29% |
| Na–O | 2.522 | 1 | 0.0078 | 0.0097 | 0.0145 | 0.0201 | 0.0290 | 0.0382 | 23% |
| Na–O | 2.623 | 1 | 0.0104 | 0.0146 | 0.0238 | 0.0340 | 0.0499 | 0.0660 | 13% |
| K–O | 2.539 | 1 | 0.0045 | 0.0052 | 0.0070 | 0.0093 | 0.0131 | 0.0170 | 58% |
| K–O | 2.563 | 1 | 0.0046 | 0.0053 | 0.0071 | 0.0094 | 0.0132 | 0.0171 | 57% |
| K–O | 2.563 | 1 | 0.0056 | 0.0061 | 0.0082 | 0.0109 | 0.0155 | 0.0202 | 65% |
| K–O | 2.636 | 1 | 0.0064 | 0.0078 | 0.0115 | 0.0159 | 0.0228 | 0.0300 | 75% |
| K–O | 2.655 | 1 | 0.0067 | 0.0080 | 0.0116 | 0.0161 | 0.0232 | 0.0304 | 68% |
| K–O | 2.695 | 1 | 0.0074 | 0.0090 | 0.0136 | 0.0189 | 0.0275 | 0.0362 | 64% |
| K–O | 2.696 | 1 | 0.0066 | 0.0084 | 0.0129 | 0.0180 | 0.0260 | 0.0342 | 53% |
| K–O | 2.697 | 1 | 0.0068 | 0.0080 | 0.0117 | 0.0162 | 0.0233 | 0.0307 | 53% |
| K–O | 2.701 | 1 | 0.0071 | 0.0086 | 0.0129 | 0.0180 | 0.0260 | 0.0342 | 51% |
| K–O | 2.702 | 1 | 0.0069 | 0.0079 | 0.0115 | 0.0159 | 0.0228 | 0.0300 | 52% |
| K–O | 2.724 | 1 | 0.0069 | 0.0086 | 0.0129 | 0.0180 | 0.0260 | 0.0343 | 48% |
| K–O | 2.725 | 1 | 0.0067 | 0.0084 | 0.0126 | 0.0175 | 0.0253 | 0.0333 | 47% |
| K–O | 2.733 | 1 | 0.0068 | 0.0094 | 0.0150 | 0.0212 | 0.0308 | 0.0407 | 44% |
| K–O | 2.737 | 1 | 0.0068 | 0.0086 | 0.0130 | 0.0182 | 0.0263 | 0.0346 | 46% |
| K–O | 2.742 | 1 | 0.0066 | 0.0097 | 0.0159 | 0.0226 | 0.0330 | 0.0436 | 33% |
| K–O | 2.750 | 1 | 0.0077 | 0.0105 | 0.0168 | 0.0238 | 0.0347 | 0.0459 | 54% |
| K–O | 2.775 | 1 | 0.0081 | 0.0106 | 0.0166 | 0.0235 | 0.0344 | 0.0453 | 51% |
| K–O | 2.788 | 1 | 0.0068 | 0.0103 | 0.0171 | 0.0244 | 0.0357 | 0.0472 | 26% |
| K–O | 2.795 | 1 | 0.0078 | 0.0101 | 0.0157 | 0.0222 | 0.0323 | 0.0426 | 48% |
| K–O | 2.801 | 1 | 0.0073 | 0.0131 | 0.0228 | 0.0330 | 0.0486 | 0.0644 | 23% |
| K–O | 2.844 | 1 | 0.0077 | 0.0107 | 0.0171 | 0.0243 | 0.0356 | 0.0470 | 28% |
| K–O | 2.861 | 1 | 0.0079 | 0.0129 | 0.0219 | 0.0315 | 0.0464 | 0.0614 | 20% |
| K–O | 2.878 | 1 | 0.0096 | 0.0145 | 0.0244 | 0.0352 | 0.0519 | 0.0687 | 25% |
| K–O | 2.909 | 1 | 0.0082 | 0.0120 | 0.0197 | 0.0281 | 0.0413 | 0.0546 | 30% |
| K–O | 2.923 | 1 | 0.0092 | 0.0138 | 0.0230 | 0.0331 | 0.0487 | 0.0645 | 19% |
| K–O | 2.945 | 1 | 0.0105 | 0.0157 | 0.0267 | 0.0386 | 0.0569 | 0.0754 | 23% |
| K–O | 2.991 | 1 | 0.0110 | 0.0171 | 0.0294 | 0.0426 | 0.0630 | 0.0835 | 21% |
| K–O | 3.081 | 1 | 0.0108 | 0.0194 | 0.0343 | 0.0501 | 0.0742 | 0.0985 | −5% |
| K–O | 3.081 | 1 | 0.0117 | 0.0216 | 0.0385 | 0.0563 | 0.0835 | 0.1109 | −7% |
| Ag–O | 2.182 | 1 | 0.0035 | 0.0036 | 0.0044 | 0.0055 | 0.0075 | 0.0096 | 84% |
| Ag–O | 2.189 | 1 | 0.0035 | 0.0037 | 0.0045 | 0.0058 | 0.0079 | 0.0102 | 81% |
| Ag–O | 2.243 | 1 | 0.0039 | 0.0045 | 0.0060 | 0.0079 | 0.0111 | 0.0144 | 73% |
| Ag–O | 2.248 | 1 | 0.0039 | 0.0048 | 0.0067 | 0.0090 | 0.0127 | 0.0166 | 69% |
| Ag–O | 2.253 | 1 | 0.0040 | 0.0043 | 0.0056 | 0.0073 | 0.0102 | 0.0132 | 71% |
| Ag–O | 2.286 | 1 | 0.0037 | 0.0046 | 0.0066 | 0.0089 | 0.0127 | 0.0166 | 69% |
| Ag–O | 2.352 | 1 | 0.0048 | 0.0058 | 0.0083 | 0.0114 | 0.0164 | 0.0214 | 66% |
| Hg–O | 1.979 | 1 | 0.0020 | 0.0020 | 0.0021 | 0.0023 | 0.0028 | 0.0034 | 90% |
| Hg–O | 1.979 | 1 | 0.0019 | 0.0019 | 0.0020 | 0.0022 | 0.0027 | 0.0033 | 91% |
| Hg–O | 1.980 | 1 | 0.0019 | 0.0020 | 0.0020 | 0.0023 | 0.0027 | 0.0033 | 91% |
| Hg–O | 1.991 | 1 | 0.0020 | 0.0021 | 0.0022 | 0.0024 | 0.0030 | 0.0037 | 92% |
| Hg–O | 2.005 | 1 | 0.0020 | 0.0020 | 0.0021 | 0.0024 | 0.0030 | 0.0037 | 90% |
| Hg–O | 2.010 | 1 | 0.0021 | 0.0021 | 0.0022 | 0.0025 | 0.0031 | 0.0038 | 92% |
| Hg–O | 2.032 | 1 | 0.0022 | 0.0022 | 0.0024 | 0.0028 | 0.0035 | 0.0043 | 89% |
| Hg–O | 2.045 | 1 | 0.0023 | 0.0023 | 0.0025 | 0.0029 | 0.0037 | 0.0047 | 88% |
| Hg–O | 2.165 | 1 | 0.0028 | 0.0029 | 0.0034 | 0.0042 | 0.0056 | 0.0071 | 79% |
| Hg–O | 2.188 | 1 | 0.0032 | 0.0034 | 0.0041 | 0.0052 | 0.0071 | 0.0092 | 83% |
| Tl–O | 2.153 | 1 | 0.0026 | 0.0027 | 0.0031 | 0.0037 | 0.0049 | 0.0063 | 81% |
| Tl–O | 2.170 | 1 | 0.0027 | 0.0028 | 0.0032 | 0.0039 | 0.0052 | 0.0066 | 81% |
| Tl–O | 2.184 | 1 | 0.0027 | 0.0029 | 0.0034 | 0.0041 | 0.0055 | 0.0070 | 82% |
| Tl–O | 2.216 | 1 | 0.0031 | 0.0033 | 0.0040 | 0.0051 | 0.0070 | 0.0090 | 78% |
| Tl–O | 2.222 | 1 | 0.0031 | 0.0032 | 0.0038 | 0.0048 | 0.0065 | 0.0083 | 81% |
| Tl–O | 2.225 | 1 | 0.0029 | 0.0032 | 0.0039 | 0.0049 | 0.0067 | 0.0086 | 82% |
| Tl–O | 2.228 | 1 | 0.0031 | 0.0033 | 0.0040 | 0.0051 | 0.0069 | 0.0088 | 77% |
| Tl–O | 2.257 | 1 | 0.0033 | 0.0037 | 0.0047 | 0.0061 | 0.0085 | 0.0110 | 73% |
| Tl–O | 2.276 | 1 | 0.0034 | 0.0039 | 0.0052 | 0.0069 | 0.0096 | 0.0125 | 68% |
| Tl–O | 2.284 | 1 | 0.0036 | 0.0039 | 0.0050 | 0.0065 | 0.0091 | 0.0118 | 73% |
| Tl–O | 2.289 | 1 | 0.0035 | 0.0039 | 0.0051 | 0.0066 | 0.0092 | 0.0119 | 72% |
| Tl–O | 2.300 | 1 | 0.0037 | 0.0040 | 0.0052 | 0.0067 | 0.0094 | 0.0122 | 76% |
| Tl–O | 2.327 | 1 | 0.0037 | 0.0047 | 0.0067 | 0.0091 | 0.0129 | 0.0168 | 69% |
| Tl–O | 2.334 | 1 | 0.0035 | 0.0040 | 0.0053 | 0.0070 | 0.0097 | 0.0126 | 75% |
| Tl–O | 2.355 | 1 | 0.0039 | 0.0048 | 0.0067 | 0.0090 | 0.0129 | 0.0168 | 62% |
| Tl–O | 2.361 | 1 | 0.0042 | 0.0049 | 0.0067 | 0.0090 | 0.0128 | 0.0167 | 72% |
| Tl–O | 2.371 | 1 | 0.0042 | 0.0051 | 0.0073 | 0.0099 | 0.0141 | 0.0184 | 76% |
| Tl–O | 2.412 | 1 | 0.0044 | 0.0056 | 0.0081 | 0.0112 | 0.0160 | 0.0210 | 71% |
| Tl–O | 2.443 | 1 | 0.0048 | 0.0057 | 0.0083 | 0.0114 | 0.0163 | 0.0214 | 66% |
| Tl–O | 2.565 | 1 | 0.0063 | 0.0099 | 0.0166 | 0.0238 | 0.0350 | 0.0463 | 56% |
| K–Na | 3.062 | 1 | 0.0065 | 0.0087 | 0.0138 | 0.0195 | 0.0286 | 0.0377 | 52% |
| K–Na | 3.117 | 1 | 0.0062 | 0.0081 | 0.0128 | 0.0180 | 0.0263 | 0.0347 | 44% |
| K–Na | 3.156 | 1 | 0.0064 | 0.0084 | 0.0132 | 0.0187 | 0.0273 | 0.0360 | 44% |
| K–Na | 3.167 | 1 | 0.0070 | 0.0092 | 0.0147 | 0.0210 | 0.0307 | 0.0406 | 47% |
| K–Na | 3.195 | 1 | 0.0062 | 0.0084 | 0.0133 | 0.0189 | 0.0276 | 0.0364 | 42% |
| K–Na | 3.213 | 1 | 0.0065 | 0.0090 | 0.0144 | 0.0205 | 0.0301 | 0.0397 | 40% |
| K–Na | 3.294 | 1 | 0.0070 | 0.0102 | 0.0169 | 0.0242 | 0.0356 | 0.0470 | 43% |
| K–Na | 3.421 | 1 | 0.0065 | 0.0089 | 0.0142 | 0.0201 | 0.0295 | 0.0389 | 34% |
| K–Na | 3.527 | 1 | 0.0072 | 0.0100 | 0.0164 | 0.0235 | 0.0345 | 0.0456 | 31% |
| K–Na | 3.619 | 1 | 0.0077 | 0.0124 | 0.0213 | 0.0308 | 0.0454 | 0.0602 | 38% |
| K–Na | 3.620 | 1 | 0.0074 | 0.0105 | 0.0173 | 0.0249 | 0.0366 | 0.0484 | 28% |
| K–Na | 3.658 | 1 | 0.0075 | 0.0116 | 0.0196 | 0.0283 | 0.0416 | 0.0552 | 34% |
| K–Na | 3.754 | 1 | 0.0092 | 0.0148 | 0.0259 | 0.0377 | 0.0558 | 0.0740 | 31% |
| K–Na | 3.932 | 1 | 0.0084 | 0.0135 | 0.0232 | 0.0337 | 0.0498 | 0.0660 | 25% |
| Ag–Ag | 2.660 | 1 | 0.0020 | 0.0028 | 0.0046 | 0.0067 | 0.0098 | 0.0129 | 80% |
| Ag–Ag | 2.766 | 1 | 0.0024 | 0.0039 | 0.0068 | 0.0099 | 0.0146 | 0.0194 | 78% |
| Ag–Ag | 2.897 | 1 | 0.0032 | 0.0056 | 0.0101 | 0.0148 | 0.0220 | 0.0293 | 57% |
| Ag–Ag | 2.922 | 1 | 0.0038 | 0.0075 | 0.0139 | 0.0205 | 0.0306 | 0.0406 | 57% |
| Ag–Ag | 2.973 | 1 | 0.0041 | 0.0094 | 0.0177 | 0.0262 | 0.0390 | 0.0520 | 55% |
| Ag–Ag | 3.037 | 1 | 0.0047 | 0.0117 | 0.0223 | 0.0332 | 0.0496 | 0.0660 | 29% |
| Ag–Ag | 3.060 | 1 | 0.0047 | 0.0117 | 0.0223 | 0.0331 | 0.0495 | 0.0659 | 32% |
| Ag–Hg | 2.605 | 1 | 0.0013 | 0.0017 | 0.0027 | 0.0038 | 0.0055 | 0.0073 | 81% |
| Ag–Hg | 2.661 | 1 | 0.0016 | 0.0021 | 0.0035 | 0.0050 | 0.0073 | 0.0097 | 80% |
| Tl–Ag | 2.686 | 1 | 0.0015 | 0.0021 | 0.0035 | 0.0051 | 0.0074 | 0.0098 | 79% |
| Tl–Ag | 2.694 | 1 | 0.0017 | 0.0024 | 0.0040 | 0.0058 | 0.0086 | 0.0114 | 74% |
| Tl–Ag | 2.712 | 1 | 0.0018 | 0.0027 | 0.0046 | 0.0066 | 0.0098 | 0.0130 | 72% |
| Tl–Ag | 2.811 | 1 | 0.0026 | 0.0052 | 0.0096 | 0.0141 | 0.0210 | 0.0280 | 70% |
| Tl–Ag | 2.820 | 1 | 0.0023 | 0.0038 | 0.0068 | 0.0100 | 0.0149 | 0.0198 | 76% |
| Tl–Ag | 2.845 | 1 | 0.0023 | 0.0043 | 0.0077 | 0.0113 | 0.0168 | 0.0224 | 51% |
| Tl–Ag | 2.868 | 1 | 0.0023 | 0.0043 | 0.0079 | 0.0116 | 0.0172 | 0.0228 | 52% |
| Tl–Ag | 2.893 | 1 | 0.0027 | 0.0053 | 0.0098 | 0.0144 | 0.0215 | 0.0286 | 50% |
| Tl–Ag | 2.937 | 1 | 0.0030 | 0.0068 | 0.0128 | 0.0190 | 0.0283 | 0.0377 | 38% |
| Tl–Ag | 3.015 | 1 | 0.0035 | 0.0084 | 0.0160 | 0.0238 | 0.0355 | 0.0473 | 32% |
| Tl–Ag | 3.122 | 1 | 0.0060 | 0.0200 | 0.0391 | 0.0584 | 0.0875 | 0.1166 | 8% |
| Tl–Ag | 3.127 | 1 | 0.0033 | 0.0074 | 0.0140 | 0.0208 | 0.0310 | 0.0413 | 57% |
| Tl–Ag | 3.132 | 1 | 0.0048 | 0.0138 | 0.0267 | 0.0398 | 0.0595 | 0.0793 | 13% |
| Tl–Ag | 3.213 | 1 | 0.0035 | 0.0079 | 0.0150 | 0.0222 | 0.0332 | 0.0441 | 54% |
| Tl–Ag | 3.411 | 1 | 0.0045 | 0.0128 | 0.0247 | 0.0368 | 0.0551 | 0.0734 | 14% |
| Tl–Ag | 3.427 | 1 | 0.0030 | 0.0066 | 0.0123 | 0.0182 | 0.0272 | 0.0362 | 46% |
| Tl–Ag | 3.576 | 1 | 0.0053 | 0.0172 | 0.0337 | 0.0502 | 0.0752 | 0.1002 | 8% |

Where a shell is narrow, a measurement sees its thermal σ² and the static variance of its lengths added together. By kind, and split at any gap of over 0.2 Å, these are:

| Pair | Contacts in the primitive cell | Mean length (Å) | Static variance (Å²) | Thermal σ² at 20 K (Å²) | At 300 K | Range of lengths (Å) | Range of σ² at 300 K |
| --- | --- | --- | --- | --- | --- | --- | --- |
| Na–O | 29 | 2.364 | 0.0100 | 0.0069 | 0.0159 | 2.206 to 2.623 | 0.0077 to 0.0340 |
| K–O | 29 | 2.777 | 0.0188 | 0.0076 | 0.0246 | 2.539 to 3.081 | 0.0093 to 0.0563 |
| Ag–O | 7 | 2.250 | 0.0029 | 0.0039 | 0.0080 | 2.182 to 2.352 | 0.0055 to 0.0114 |
| Hg–O | 10 | 2.037 | 0.0053 | 0.0022 | 0.0029 | 1.979 to 2.188 | 0.0022 to 0.0052 |
| Tl–O | 20 | 2.299 | 0.0098 | 0.0036 | 0.0077 | 2.153 to 2.565 | 0.0037 to 0.0238 |
| K–Na | 14 | 3.410 | 0.0702 | 0.0071 | 0.0243 | 3.062 to 3.932 | 0.0180 to 0.0377 |
| Ag–Ag | 7 | 2.902 | 0.0180 | 0.0036 | 0.0206 | 2.660 to 3.060 | 0.0067 to 0.0332 |
| Ag–Hg | 2 | 2.633 | 0.0008 | 0.0015 | 0.0044 | 2.605 to 2.661 | 0.0038 to 0.0050 |
| Tl–Ag | 17 | 3.017 | 0.0690 | 0.0032 | 0.0217 | 2.686 to 3.576 | 0.0051 to 0.0584 |

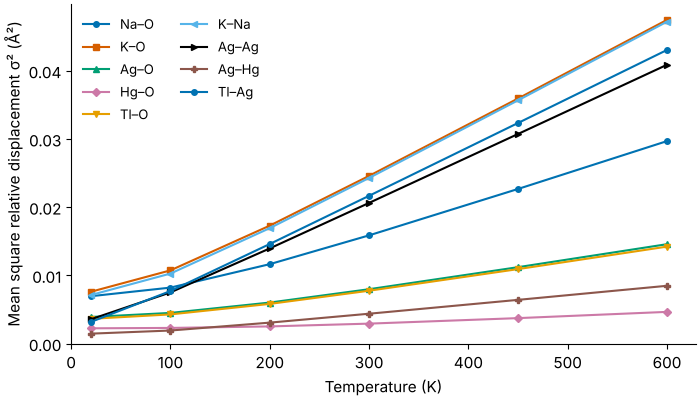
The mean σ² of each kind of near contact in F1-16. A stiff bond has a small value that rises slowly.

#### Pair distribution

Every pair within 13.5 Å adds a Gaussian of variance σ² at its distance. With ρᵢⱼ(r) the pairs of two elements per Å and per atom, each counted from both of its atoms, ρ the atoms per Å³ and w an element's weight, G(r) = Σ wᵢ·wⱼ·ρᵢⱼ(r)/(⟨w⟩²·r) − 4πr·ρ. Here ρ = 1/18.860. For X-rays w is taken as the atomic number, and for neutrons it is the natural element's scattering length in pymatgen's table. At 300 K, in 1/Å²:

| r (Å) | X-rays | neutrons |
| --- | --- | --- |
| 1.20 | −0.80 | −0.80 |
| 1.30 | −0.87 | −0.87 |
| 1.40 | −0.93 | −0.93 |
| 1.50 | −1.00 | −1.00 |
| 1.60 | −1.07 | −1.07 |
| 1.70 | −1.13 | −1.13 |
| 1.80 | −1.20 | −1.20 |
| 1.90 | −1.17 | −0.95 |
| 2.00 | −0.75 | 0.52 |
| 2.10 | −0.98 | −0.21 |
| 2.20 | −0.63 | 0.78 |
| 2.30 | −0.76 | 0.64 |
| 2.40 | −1.10 | −0.09 |
| 2.50 | −1.19 | −0.55 |
| 2.60 | −0.43 | −0.39 |
| 2.70 | 0.30 | −0.24 |
| 2.80 | 0.53 | −0.19 |
| 2.90 | 0.91 | 0.11 |
| 3.00 | 1.09 | 0.37 |
| 3.10 | 1.33 | 0.59 |
| 3.20 | 1.40 | 0.70 |
| 3.30 | 1.59 | 0.83 |
| 3.40 | 1.43 | 0.73 |
| 3.50 | 0.89 | 0.43 |
| 3.60 | 0.59 | 0.24 |
| 3.70 | 0.27 | 0.05 |
| 3.80 | −0.19 | −0.15 |
| 3.90 | −0.51 | −0.21 |
| 4.00 | −0.61 | −0.17 |
| 4.10 | −0.63 | −0.26 |
| 4.20 | −0.69 | −0.41 |
| 4.30 | −0.74 | −0.56 |
| 4.40 | −0.57 | −0.55 |
| 4.50 | −0.27 | −0.40 |
| 4.60 | −0.18 | −0.21 |
| 4.70 | −0.30 | −0.06 |
| 4.80 | −0.47 | −0.04 |
| 4.90 | −0.56 | −0.06 |
| 5.00 | −0.55 | −0.03 |
| 5.10 | −0.43 | 0.02 |
| 5.20 | −0.24 | 0.07 |
| 5.30 | −0.17 | 0.03 |
| 5.40 | −0.19 | −0.08 |
| 5.50 | −0.14 | −0.18 |
| 5.60 | 0.00 | −0.23 |
| 5.70 | 0.20 | −0.15 |
| 5.80 | 0.41 | 0.04 |
| 5.90 | 0.55 | 0.23 |
| 6.00 | 0.70 | 0.40 |
| 6.10 | 0.84 | 0.54 |
| 6.20 | 0.86 | 0.59 |
| 6.30 | 0.70 | 0.51 |
| 6.40 | 0.48 | 0.37 |
| 6.50 | 0.31 | 0.23 |
| 6.60 | 0.14 | 0.12 |
| 6.70 | 0.00 | 0.07 |
| 6.80 | −0.04 | 0.08 |
| 6.90 | −0.01 | 0.07 |
| 7.00 | 0.00 | 0.04 |
| 7.10 | −0.04 | −0.01 |
| 7.20 | −0.13 | −0.04 |
| 7.30 | −0.24 | −0.08 |
| 7.40 | −0.42 | −0.20 |
| 7.50 | −0.70 | −0.40 |
| 7.60 | −0.96 | −0.58 |
| 7.70 | −0.98 | −0.56 |
| 7.80 | −0.71 | −0.36 |
| 7.90 | −0.32 | −0.14 |
| 8.00 | −0.04 | −0.02 |

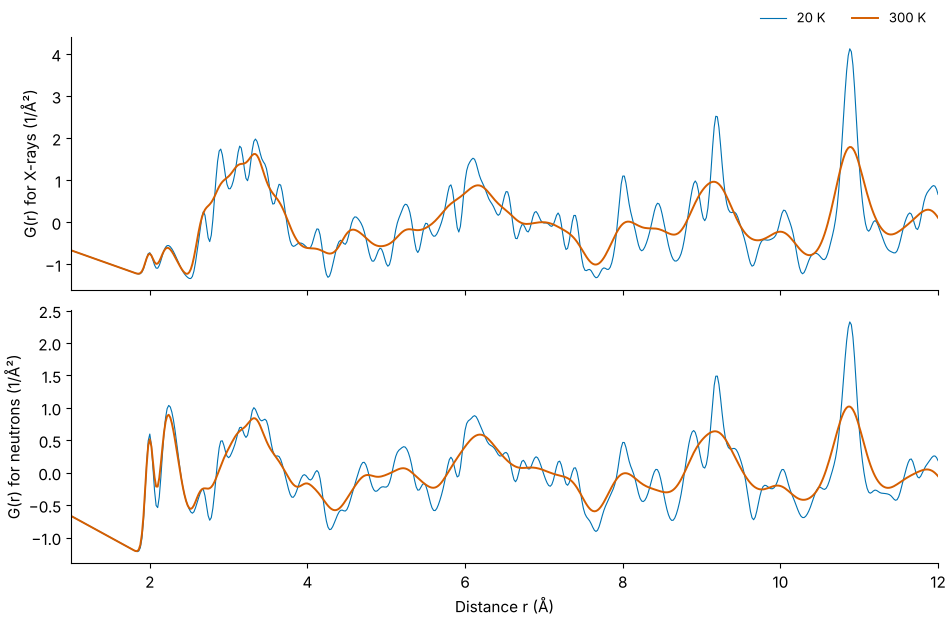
The reduced pair distribution function of F1-16 at 20 and 300 K, weighted for X-rays and for neutrons. The peaks' widths come from harmonic vibration alone, with no instrument's blur.

#### Kinetic energies and isotopes

An atom's kinetic energy K is half of its share of every mode's energy, and its mean force constant is its mass times its mean square angular frequency. K exceeds the classical 3kT/2 by an amount that, when hot, goes as the force constant over the mass, so among one element's sites the stiffest draws the heavy isotopes most. Modes too soft to count elsewhere are given their classical energy here. For a nominal isotope one unit heavier than the element's mean mass m, whether or not it has one, ln β = (K/kT − 3/2)/(m + 1), to first order in the mass. For the first site below at 300 K that is (48.200/25.852 − 1.5)/(16.00 + 1) = 21.44×10⁻³. Between two phases at equilibrium the difference of their 1000 ln β is the vibrational part of the fractionation, per thousand. In the heaviest elements the nucleus's size matters more.

| Element | Atoms | Nearest neighbour (Å) | K at 20 K (meV) | K at 300 K | K at 600 K | Force constant (N/m) | 1000 ln β at 300 K | At 600 K |
| --- | --- | --- | --- | --- | --- | --- | --- | --- |
| O | 1 | 1.980 | 29.788 | 48.200 | 82.618 | 132 | 21.44 | 5.76 |
| O | 1 | 2.045 | 30.859 | 47.577 | 82.179 | 119 | 20.02 | 5.26 |
| O | 1 | 2.165 | 29.946 | 46.794 | 81.726 | 107 | 18.24 | 4.74 |
| O | 1 | 2.289 | 26.820 | 45.182 | 80.856 | 85 | 14.57 | 3.75 |
| O | 1 | 2.182 | 30.937 | 47.330 | 82.009 | 115 | 19.46 | 5.07 |
| O | 1 | 2.257 | 26.089 | 45.024 | 80.784 | 83 | 14.21 | 3.67 |
| O | 1 | 2.032 | 33.086 | 48.981 | 82.953 | 140 | 23.22 | 6.14 |
| O | 1 | 2.005 | 35.166 | 50.585 | 83.891 | 165 | 26.87 | 7.21 |
| O | 1 | 2.228 | 29.876 | 46.648 | 81.638 | 105 | 17.91 | 4.64 |
| O | 1 | 2.010 | 33.558 | 49.214 | 83.094 | 144 | 23.75 | 6.30 |
| O | 1 | 1.991 | 30.617 | 48.107 | 82.520 | 129 | 21.23 | 5.65 |
| O | 1 | 1.979 | 31.007 | 48.677 | 82.866 | 138 | 22.53 | 6.04 |
| O | 1 | 2.216 | 26.527 | 45.364 | 80.969 | 88 | 14.99 | 3.88 |
| O | 1 | 2.189 | 29.078 | 46.217 | 81.401 | 99 | 16.93 | 4.37 |
| O | 1 | 2.170 | 32.130 | 48.005 | 82.379 | 124 | 21.00 | 5.49 |
| O | 1 | 2.184 | 29.606 | 46.845 | 81.767 | 108 | 18.36 | 4.79 |
| O | 1 | 1.979 | 32.297 | 49.111 | 83.097 | 144 | 23.51 | 6.30 |
| O | 1 | 2.153 | 30.884 | 47.454 | 82.096 | 117 | 19.74 | 5.17 |
| Na | 1 | 2.260 | 18.790 | 42.172 | 79.287 | 64 | 5.47 | 1.40 |
| Na | 1 | 2.265 | 20.197 | 42.534 | 79.471 | 70 | 6.06 | 1.54 |
| Na | 1 | 2.206 | 21.779 | 43.203 | 79.822 | 83 | 7.13 | 1.83 |
| Na | 1 | 2.308 | 18.280 | 41.816 | 79.098 | 56 | 4.90 | 1.24 |
| Na | 1 | 2.375 | 16.580 | 41.294 | 78.831 | 47 | 4.06 | 1.03 |
| Na | 1 | 2.239 | 19.497 | 42.415 | 79.415 | 68 | 5.86 | 1.50 |
| Na | 1 | 2.334 | 18.463 | 41.881 | 79.131 | 58 | 5.00 | 1.27 |
| K | 1 | 2.563 | 11.551 | 40.112 | 78.230 | 42 | 1.29 | 0.33 |
| K | 1 | 2.696 | 12.535 | 40.238 | 78.292 | 46 | 1.41 | 0.36 |
| K | 1 | 2.702 | 12.517 | 40.248 | 78.297 | 46 | 1.42 | 0.36 |
| K | 1 | 2.701 | 12.195 | 40.143 | 78.243 | 43 | 1.32 | 0.33 |
| K | 1 | 2.737 | 10.766 | 39.871 | 78.106 | 34 | 1.05 | 0.27 |
| K | 1 | 2.539 | 13.036 | 40.469 | 78.412 | 53 | 1.63 | 0.41 |
| K | 1 | 2.655 | 11.213 | 40.004 | 78.174 | 38 | 1.18 | 0.30 |
| Ag | 1 | 2.243 | 8.274 | 39.592 | 77.968 | 71 | 0.29 | 0.07 |
| Ag | 1 | 2.253 | 8.585 | 39.569 | 77.956 | 69 | 0.28 | 0.07 |
| Ag | 1 | 2.189 | 8.077 | 39.593 | 77.969 | 71 | 0.29 | 0.07 |
| Ag | 1 | 2.248 | 8.372 | 39.595 | 77.969 | 71 | 0.29 | 0.07 |
| Ag | 1 | 2.605 | 10.327 | 39.923 | 78.134 | 99 | 0.41 | 0.10 |
| Ag | 1 | 2.182 | 9.320 | 39.810 | 78.080 | 90 | 0.37 | 0.09 |
| Ag | 1 | 2.286 | 9.079 | 39.663 | 78.003 | 77 | 0.31 | 0.08 |
| Hg | 1 | 1.979 | 8.791 | 40.262 | 78.349 | 259 | 0.28 | 0.08 |
| Hg | 1 | 1.979 | 8.662 | 40.178 | 78.302 | 243 | 0.27 | 0.07 |
| Hg | 1 | 2.188 | 6.989 | 39.407 | 77.875 | 102 | 0.12 | 0.03 |
| Hg | 1 | 2.165 | 7.710 | 39.544 | 77.946 | 125 | 0.15 | 0.04 |
| Hg | 1 | 2.488 | 5.614 | 39.085 | 77.710 | 49 | 0.06 | 0.01 |
| Hg | 1 | 1.991 | 8.366 | 40.115 | 78.268 | 232 | 0.26 | 0.07 |
| Hg | 1 | 2.554 | 5.333 | 39.057 | 77.696 | 45 | 0.05 | 0.01 |
| Hg | 1 | 2.032 | 8.698 | 40.056 | 78.227 | 217 | 0.25 | 0.06 |
| Tl | 1 | 2.170 | 9.336 | 39.840 | 78.098 | 177 | 0.20 | 0.05 |
| Tl | 1 | 2.153 | 9.437 | 39.927 | 78.143 | 192 | 0.22 | 0.06 |
| Tl | 1 | 2.184 | 9.645 | 39.892 | 78.124 | 185 | 0.21 | 0.05 |
| Tl | 1 | 2.225 | 8.249 | 39.610 | 77.979 | 138 | 0.16 | 0.04 |
| Tl | 1 | 2.257 | 6.969 | 39.328 | 77.834 | 90 | 0.10 | 0.03 |
| Tl | 1 | 2.361 | 6.746 | 39.290 | 77.814 | 84 | 0.10 | 0.02 |
| Tl | 1 | 2.276 | 8.140 | 39.511 | 77.927 | 121 | 0.14 | 0.03 |

### Limits

As a test, six supercells were drawn from the harmonic phonons' own distribution of displacements, with zero-point motion. This is the rms force that the harmonic constants miss in them, as a share of the whole, at the first of 100, 300 and 600 K where it passes 40%. The test's supercell is smaller than the phonons', and has harmonic constants of its own. A large share need not shift an element's mean frequency much.

| T (K) | All atoms of F1-16 | O | Na | K | Ag | Hg | Tl |
| --- | --- | --- | --- | --- | --- | --- | --- |
| 600 | 56% | 57% | 55% | 66% | 65% | 48% | 48% |

The motion is harmonic, so the peaks are symmetric. These values have no error bar of their own. In F1-16 56% of the rms force at 600 K isn't harmonic, so its values at that temperature and above are rough. No separate long-range electric term is added to the phonons, so the splitting of longitudinal from transverse optical modes is missing at Γ and rough near it. The list of Ag–Hg contacts stops at a gap after 2.661 Å. The next, at 2.861 Å, is still a close one, so the count doesn't give the coordination number. Neutrons are strongly absorbed by natural Hg, and that absorption is left out.

## Optical properties of K7Na7Tl7Ag7Hg8O18 in polymorph F1-16

It is one ordered structure, in space group P1.

#### Set-up

The cell has 54 atoms, and these vectors in Å, which fix the axes x, y and z and all fractional coordinates: a₁ = (9.1058, -0.0360, -0.0126); a₂ = (1.3566, 10.8447, -0.0086); a₃ = (1.1847, 3.4226, 10.3043). The ground state is that of r²SCAN+rVV10 in VASP, at 600 eV on a 2×2×2 mesh, with 618 valence electrons.

(This output is printed above, under “Charges and bonding of K7Na7Tl7Ag7Hg8O18 in polymorph F1-16”.)

Its density was then held while many empty bands were found on other meshes. ε₂ is the sum of the squared dipoles of all the vertical transitions at each energy, broadened by Gaussians of 0.1 eV, since tetrahedra need too much memory in so large a cell. This treats electrons and holes as independent, so it has no excitons, no local fields and no transitions that need a phonon. These are the optical run's main settings.

```
ENCUT = 600
NBANDS = 594
ISMEAR = 0
SIGMA = 0.1
METAGGA = R2SCAN
LUSE_VDW = True
BPARAM = 11.95
CPARAM = 0.0093
ICHARG = 11
LOPTICS = True
OMEGAMAX = 120
NEDOS = 12001
CSHIFT = 1e-06
```

#### Convergence

On the 2×1×1 mesh VASP's real part begins with the static tensor:

```
  frequency dependent      REAL DIELECTRIC FUNCTION (independent particle, no local field effects) density-density
     E(ev)        X           Y           Z
    0.000000    7.696575    7.577897    8.387102
```

On the 3×2×2 mesh VASP's real part begins with the static tensor:

```
  frequency dependent      REAL DIELECTRIC FUNCTION (independent particle, no local field effects) density-density
     E(ev)        X           Y           Z
    0.000000    8.057019    8.425479    8.042830
```

| Mesh | Distinct points | Bands | Complete to (eV) | Least direct gap (eV) | ε₁(0) along x | Along y | Along z | Mean |
| --- | --- | --- | --- | --- | --- | --- | --- | --- |
| 2×1×1 | 2 | 608 | 23.59 | 1.260 | 7.689 | 7.574 | 8.382 | 7.882 |
| 3×2×2 | 8 | 608 | 23.46 | 1.034 | 8.049 | 8.419 | 8.037 | 8.168 |

A run is complete up to its top band's lowest level, measured from the valence top. VASP rounds the number of bands up to suit its processors, so two meshes can have unlike numbers. The finer mesh is the one used from here on. As a check, the static limit was also summed directly from the dipoles at the mesh's points, as ε = 1 + (8π e²/V) Σ w r²/ΔE, where r² is the squared dipole as a mean over x, y and z, with e² = 14.400 eV Å, V = 1018.42 Å³ and w each point's weight with its spins. That gives 8.169, against 8.175 from VASP. Up to 21 eV, where both runs are complete, this sum is 7.680 on the coarser mesh and 7.968 on the finer. The table shows how this sum and the oscillator strengths build up with the transitions' energy.

| Up to (eV) | ε₁(0) so far | Electrons' worth of strength |
| --- | --- | --- |
| 2 | 2.708 | 3.18 |
| 3 | 4.467 | 11.27 |
| 4 | 5.526 | 20.72 |
| 5 | 6.211 | 30.85 |
| 6 | 6.653 | 40.66 |
| 7 | 6.962 | 50.22 |
| 8 | 7.174 | 58.94 |
| 9 | 7.326 | 67.04 |
| 10 | 7.444 | 74.85 |
| 12 | 7.607 | 89.33 |
| 14 | 7.721 | 103.43 |
| 16 | 7.804 | 117.13 |
| 18 | 7.873 | 131.81 |
| 20 | 7.934 | 148.21 |
| 22 | 8.001 | 170.13 |
| 24 | 8.067 | 195.83 |
| 26 | 8.108 | 214.49 |
| 28 | 8.131 | 226.87 |
| 30 | 8.146 | 236.14 |
| all | 8.169 | 263.49 |

A complete set of bands would give about the cell's 618 electrons, so 355 are missing, all in transitions above 23.46 eV. One electron's strength at the energy ΔE adds (4π e² ħ²/mV)/ΔE² = 1.35 eV²/ΔE² to the static permittivity. So the permittivity here is too low, by at most 355 × 1.35/23.46² = 0.87, and by less as far as those transitions lie higher.

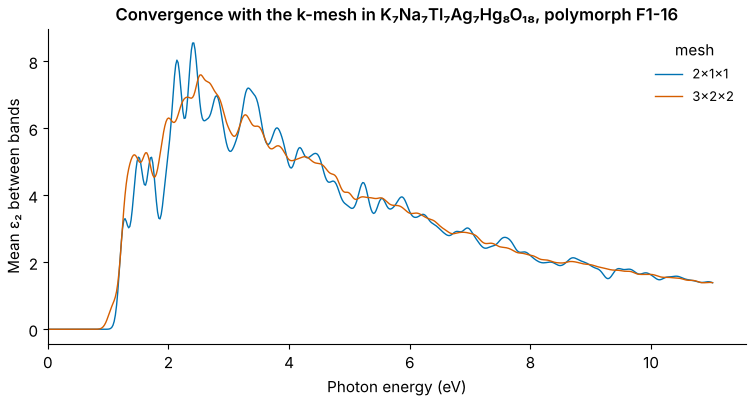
The mean ε₂ of transitions between bands on each k-mesh, as calculated, with no shift and no further smoothing.

#### The gap

The band edges were sought on the finer mesh and in a further run at the held density, at Γ and at the band edges' own points. These are VASP's levels in eV round the gap, where the edges and the least direct gap lie.

```
 k-point     1 :       0.3333    0.5000    0.0000
  band No.  band energies     occupation
    308       2.9227      2.00000
    309       3.2699      2.00000
    310       4.3037      0.00000
    311       4.5446      0.00000
```

So r²SCAN+rVV10 has the valence top at (0.333, 0.5, 0) and the conduction bottom at (0.333, 0.5, 0), and its gap is 4.3037 − 3.2699 = 1.034 eV. The least direct gap is 1.034 eV, at (0.333, 0.5, 0).

A semilocal functional tends to make gaps too narrow, so the levels were calculated again in the hybrid HSE06. A gap needs fewer k-points than a spectrum does. It was run at 500 eV on a 2×1×1 mesh, with the band edges' own points added at no weight where the mesh lacks them. r²SCAN was run first with the same settings and no rVV10, to give the starting orbitals and a gap to compare with.

```
 k-point     3 :       0.3333    0.3333    0.3333
  band No.  band energies     occupation
    308       3.0617      2.00000
    309       3.2749      2.00000
    310       4.4845      0.00000
    311       4.6629      0.00000
 k-point     4 :      -0.3333    0.3333    0.0000
  band No.  band energies     occupation
    308       2.9735      2.00000
    309       3.2240      2.00000
    310       4.3674      0.00000
    311       4.6156      0.00000
```

Its gap is 4.3674 − 3.2749 = 1.092 eV, and its least direct gap among these few points 1.143 eV. The hybrid then took these settings and cycles.

```
ENCUT = 500
NBANDS = 336
GGA = PE
LHFCALC = True
HFSCREEN = 0.20787
PRECFOCK = Fast
```

```
       N       E                     dE             d eps       ncg     rms          rms(c)
DAV:   1    -0.210095083028E+03   -0.21010E+03   -0.70570E+00  3736   0.945E+00    0.376E+00
DAV:   2    -0.210221167101E+03   -0.12608E+00   -0.92308E-01  4592   0.439E+00    0.364E+00
DAV:   3    -0.210212692573E+03    0.84745E-02   -0.93214E-02  4448   0.128E+00    0.279E+00
DAV:   4    -0.210205664382E+03    0.70282E-02   -0.13092E-02  3128   0.542E-01    0.204E+00
DAV:   5    -0.210201989366E+03    0.36750E-02   -0.36400E-03  1976   0.302E-01    0.149E+00
DAV:   6    -0.210200169283E+03    0.18201E-02   -0.32067E-03  1864   0.233E-01    0.109E+00
DAV:   7    -0.210199259781E+03    0.90950E-03   -0.16450E-03  1664   0.223E-01    0.796E-01
DAV:   8    -0.210198806547E+03    0.45323E-03   -0.14065E-03  1552   0.193E-01
   1 F= -.21019881E+03 E0= -.21019881E+03  d E =-.119310E-95
```

These are its levels at every point that was run.

```
 k-point     1 :       0.0000    0.0000    0.0000
  band No.  band energies     occupation
    308       2.6626      2.00000
    309       2.8945      2.00000
    310       4.5046      0.00000
    311       4.8538      0.00000
 k-point     2 :       0.5000    0.0000    0.0000
  band No.  band energies     occupation
    308       2.7902      2.00000
    309       2.8194      2.00000
    310       4.5637      0.00000
    311       4.6769      0.00000
 k-point     3 :       0.3333    0.3333    0.3333
  band No.  band energies     occupation
    308       2.8443      2.00000
    309       3.0515      2.00000
    310       4.5428      0.00000
    311       4.8055      0.00000
 k-point     4 :      -0.3333    0.3333    0.0000
  band No.  band energies     occupation
    308       2.7161      2.00000
    309       2.9841      2.00000
    310       4.4430      0.00000
    311       4.7204      0.00000
```

The valence top lies at (0.333, 0.333, 0.333) and the conduction bottom at (-0.333, 0.333, 0), so the gap is 4.4430 − 3.0515 = 1.391 eV. Among these points the least direct gap is 1.459 eV, at (-0.333, 0.333, 0). At the same settings the hybrid thus changes the gap by +0.299 eV. Those settings, with no rVV10, a lower cutoff and fewer points, take the gap from r²SCAN+rVV10's 1.034 to 1.093 eV, which no error bar here covers. Against the gap of the spectrum's own bands, HSE06's lies 1.3915 − 1.0338 = 0.3577 eV higher. Moving all their empty levels up by that puts their least direct gap at 1.034 + 0.358 = 1.39 eV.

For an error bar both were run again on a 1×1×1 mesh. First r²SCAN, then HSE06:

```
 k-point     2 :       0.3333    0.3333    0.3333
  band No.  band energies     occupation
    308       3.0577      2.00000
    309       3.2903      2.00000
    310       4.4792      0.00000
    311       4.6619      0.00000
 k-point     3 :      -0.3333    0.3333    0.0000
  band No.  band energies     occupation
    308       2.9767      2.00000
    309       3.2378      2.00000
    310       4.3614      0.00000
    311       4.6151      0.00000
```

```
 k-point     2 :       0.3333    0.3333    0.3333
  band No.  band energies     occupation
    308       2.8448      2.00000
    309       3.0639      2.00000
    310       4.5297      0.00000
    311       4.8051      0.00000
 k-point     3 :      -0.3333    0.3333    0.0000
  band No.  band energies     occupation
    308       2.7218      2.00000
    309       3.0016      2.00000
    310       4.4329      0.00000
    311       4.7148      0.00000
```

Here the gaps are 4.3614 − 3.2903 = 1.071 eV and 4.4329 − 3.0639 = 1.369 eV, so the hybrid's change is +0.298 eV. HSE06's gaps on the two meshes differ by |1.3915 − 1.3690| = 0.0225 eV.

Heavy atoms' orbitals make up part of the band edges, so r²SCAN was also run with spinors and spin–orbit coupling, self-consistently on a 2×1×1 mesh with the band edges' own points added. Without the coupling it gave edges that are already printed above. These are the edges with it, where each level holds one electron.

```
 k-point     3 :       0.3333    0.3333    0.3333
  band No.  band energies     occupation
    615       3.0415      1.00000
    616       3.0478      1.00000
    617       3.2443      1.00000
    618       3.2746      1.00000
    619       4.4360      0.00000
    620       4.4620      0.00000
    621       4.6077      0.00000
    622       4.6681      0.00000
 k-point     4 :      -0.3333    0.3333    0.0000
  band No.  band energies     occupation
    615       2.9488      1.00000
    616       2.9662      1.00000
    617       3.2010      1.00000
    618       3.2160      1.00000
    619       4.3186      0.00000
    620       4.3660      0.00000
    621       4.5637      0.00000
    622       4.5943      0.00000
```

The gap goes from 4.3674 − 3.2749 = 1.092 eV to 4.3186 − 3.2746 = 1.044 eV, a change of -0.048 eV. Added to HSE06's gap, that gives 1.34 eV. The spectrum below leaves the coupling out.

#### Which transitions are allowed

A transition's oscillator strength along an axis is f = ΔE |r|² / (ħ²/2m), with r the dipole between its two states, read from VASP's file WAVEDER. It is added up over degenerate levels, for one spin. ħ²/2m is 3.810 eV Å². Here and below, physical constants are CODATA's. V1 is the highest filled band and C1 the lowest empty one. Here a transition counts as allowed if f reaches 0.05 along some axis, as forbidden if it stays under 0.001, and as weak in between. These are the lowest at the points of the further run, among those from at most the 11 highest filled bands to at most the 7 lowest empty ones, with r²SCAN+rVV10's own energies.

At (0.333, 0.5, 0):

| ΔE (eV) | From | To | r² along x, y, z (Å²) | f along x | f along y | f along z | Kind |
| --- | --- | --- | --- | --- | --- | --- | --- |
| 1.034 | V1 (O p 50%, Tl s 18% and Ag d 12%) | C1 (O p 32% and Hg p 17%) | 0.4349, 0.0460, 0.2934 | 0.1180 | 0.0125 | 0.0796 | allowed |
| 1.275 | V1 (O p 50%, Tl s 18% and Ag d 12%) | C2 (O p 23%, Hg p 13%, Tl s 13% and Tl p 13%) | 0.2830, 4.4493, 0.8922 | 0.0947 | 1.4886 | 0.2985 | allowed |
| 1.381 | V2 (O p 49%, Hg s 11% and Tl s 11%) | C1 (O p 32% and Hg p 17%) | 0.7430, 0.2675, 0.1030 | 0.2693 | 0.0969 | 0.0373 | allowed |
| 1.586 | V1 (O p 50%, Tl s 18% and Ag d 12%) | C3 (O p 35%) | 0.0894, 0.6708, 0.0037 | 0.0372 | 0.2792 | 0.0015 | allowed |
| 1.622 | V2 (O p 49%, Hg s 11% and Tl s 11%) | C2 (O p 23%, Hg p 13%, Tl s 13% and Tl p 13%) | 0.4608, 0.1295, 0.9575 | 0.1962 | 0.0551 | 0.4076 | allowed |
| 1.634 | V3 (O p 47%, Ag d 14% and Hg s 11%) | C1 (O p 32% and Hg p 17%) | 1.3055, 0.1001, 0.1628 | 0.5599 | 0.0429 | 0.0698 | allowed |
| 1.721 | V1 (O p 50%, Tl s 18% and Ag d 12%) | C4 (O p 29% and Tl s 15%) | 0.1890, 0.6845, 0.0114 | 0.0854 | 0.3092 | 0.0051 | allowed |
| 1.812 | V4 (O p 59% and Tl s 11%) | C1 (O p 32% and Hg p 17%) | 0.0046, 0.1407, 0.2674 | 0.0022 | 0.0669 | 0.1272 | allowed |
| 1.875 | V3 (O p 47%, Ag d 14% and Hg s 11%) | C2 (O p 23%, Hg p 13%, Tl s 13% and Tl p 13%) | 0.3836, 0.0197, 0.0302 | 0.1888 | 0.0097 | 0.0149 | allowed |
| 1.879 | V5 (O p 58%) | C1 (O p 32% and Hg p 17%) | 0.1273, 0.1735, 0.1044 | 0.0628 | 0.0856 | 0.0515 | allowed |
| 1.926 | V1 (O p 50%, Tl s 18% and Ag d 12%) | C5 (O p 30% and Hg p 16%) | 0.1901, 0.0097, 0.1275 | 0.0961 | 0.0049 | 0.0644 | allowed |
| 1.933 | V2 (O p 49%, Hg s 11% and Tl s 11%) | C3 (O p 35%) | 0.0943, 0.3533, 0.1014 | 0.0479 | 0.1793 | 0.0514 | allowed |

At (0.333, 0.333, 0.333):

| ΔE (eV) | From | To | r² along x, y, z (Å²) | f along x | f along y | f along z | Kind |
| --- | --- | --- | --- | --- | --- | --- | --- |
| 1.183 | V1 (O p 47%, Tl s 18% and Ag d 12%) | C1 (O p 29% and Hg p 23%) | 0.3074, 0.1882, 0.1990 | 0.0954 | 0.0584 | 0.0618 | allowed |
| 1.367 | V1 (O p 47%, Tl s 18% and Ag d 12%) | C2 (O p 29%, Hg p 12% and Tl s 11%) | 0.3003, 2.6451, 0.3208 | 0.1077 | 0.9488 | 0.1151 | allowed |
| 1.403 | V2 (O p 45% and Hg s 16%) | C1 (O p 29% and Hg p 23%) | 1.5107, 0.6387, 0.2738 | 0.5562 | 0.2351 | 0.1008 | allowed |
| 1.587 | V2 (O p 45% and Hg s 16%) | C2 (O p 29%, Hg p 12% and Tl s 11%) | 0.4344, 0.0107, 1.0871 | 0.1809 | 0.0044 | 0.4527 | allowed |
| 1.617 | V1 (O p 47%, Tl s 18% and Ag d 12%) | C3 (O p 31% and Tl s 11%) | 0.7207, 0.3029, 0.1870 | 0.3059 | 0.1286 | 0.0794 | allowed |
| 1.621 | V3 (O p 53%, Tl s 13% and Ag d 11%) | C1 (O p 29% and Hg p 23%) | 0.5770, 0.0181, 0.0228 | 0.2456 | 0.0077 | 0.0097 | allowed |
| 1.786 | V1 (O p 47%, Tl s 18% and Ag d 12%) | C4 (O p 31% and Tl p 13%) | 0.0467, 0.2294, 0.0541 | 0.0219 | 0.1075 | 0.0254 | allowed |
| 1.805 | V3 (O p 53%, Tl s 13% and Ag d 11%) | C2 (O p 29%, Hg p 12% and Tl s 11%) | 0.0465, 0.0263, 0.0415 | 0.0220 | 0.0125 | 0.0197 | weak |
| 1.820 | V1 (O p 47%, Tl s 18% and Ag d 12%) | C5 (O p 29%, Hg p 11% and Ag d 10%) | 0.0858, 0.5730, 0.0314 | 0.0410 | 0.2737 | 0.0150 | allowed |
| 1.837 | V2 (O p 45% and Hg s 16%) | C3 (O p 31% and Tl s 11%) | 0.0179, 0.2014, 0.4695 | 0.0086 | 0.0971 | 0.2264 | allowed |
| 1.941 | V1 (O p 47%, Tl s 18% and Ag d 12%) | C6 (O p 29% and Hg p 16%) | 0.1370, 0.8584, 0.1643 | 0.0698 | 0.4374 | 0.0837 | allowed |
| 1.941 | V4 (O p 56% and Tl s 14%) | C1 (O p 29% and Hg p 23%) | 0.0932, 0.0110, 0.1359 | 0.0475 | 0.0056 | 0.0693 | allowed |

At (-0.333, 0.333, 0):

| ΔE (eV) | From | To | r² along x, y, z (Å²) | f along x | f along y | f along z | Kind |
| --- | --- | --- | --- | --- | --- | --- | --- |
| 1.120 | V1 (O p 49%, Tl s 18% and Ag d 12%) | C1 (O p 33% and Hg p 16%) | 0.3564, 0.3112, 0.1249 | 0.1047 | 0.0914 | 0.0367 | allowed |
| 1.369 | V1 (O p 49%, Tl s 18% and Ag d 12%) | C2 (O p 23%, Hg p 16%, Tl p 13% and Tl s 11%) | 0.7480, 1.5584, 0.8940 | 0.2687 | 0.5598 | 0.3211 | allowed |
| 1.379 | V2 (O p 49%, Tl s 12% and Hg s 10%) | C1 (O p 33% and Hg p 16%) | 0.6768, 0.2146, 0.0655 | 0.2450 | 0.0777 | 0.0237 | allowed |
| 1.628 | V2 (O p 49%, Tl s 12% and Hg s 10%) | C2 (O p 23%, Hg p 16%, Tl p 13% and Tl s 11%) | 0.2484, 0.0699, 0.8427 | 0.1062 | 0.0299 | 0.3601 | allowed |
| 1.640 | V3 (O p 47%, Ag d 13% and Hg s 11%) | C1 (O p 33% and Hg p 16%) | 0.7922, 0.0066, 0.4492 | 0.3411 | 0.0029 | 0.1934 | allowed |
| 1.717 | V1 (O p 49%, Tl s 18% and Ag d 12%) | C3 (O p 36%) | 0.0220, 0.1543, 0.0039 | 0.0099 | 0.0695 | 0.0018 | allowed |
| 1.800 | V1 (O p 49%, Tl s 18% and Ag d 12%) | C4 (O p 27%, Tl s 12% and Tl p 10%) | 0.0970, 1.2519, 0.0054 | 0.0459 | 0.5915 | 0.0025 | allowed |
| 1.801 | V4 (O p 59%, Tl s 11% and Ag d 10%) | C1 (O p 33% and Hg p 16%) | 0.1564, 0.1930, 0.0920 | 0.0739 | 0.0912 | 0.0435 | allowed |
| 1.879 | V5 (O p 61%) | C1 (O p 33% and Hg p 16%) | 0.1210, 0.1530, 0.1188 | 0.0597 | 0.0754 | 0.0586 | allowed |
| 1.889 | V3 (O p 47%, Ag d 13% and Hg s 11%) | C2 (O p 23%, Hg p 16%, Tl p 13% and Tl s 11%) | 0.0664, 0.1134, 0.0525 | 0.0329 | 0.0563 | 0.0260 | allowed |
| 1.936 | V1 (O p 49%, Tl s 18% and Ag d 12%) | C5 (O p 31% and Hg p 14%) | 0.0454, 0.0602, 0.0678 | 0.0231 | 0.0306 | 0.0344 | weak |
| 1.976 | V2 (O p 49%, Tl s 12% and Hg s 10%) | C3 (O p 36%) | 0.0138, 0.2649, 0.1644 | 0.0072 | 0.1374 | 0.0853 | allowed |

At Γ:

| ΔE (eV) | From | To | r² along x, y, z (Å²) | f along x | f along y | f along z | Kind |
| --- | --- | --- | --- | --- | --- | --- | --- |
| 1.260 | V1 (O p 44%, Hg s 14% and Ag d 13%) | C1 (O p 30%, Hg p 16%, Tl s 12% and Ag d 10%) | 1.6617, 0.7576, 0.4597 | 0.5497 | 0.2506 | 0.1520 | allowed |
| 1.412 | V2 (O p 52%, Tl s 16% and Ag d 11%) | C1 (O p 30%, Hg p 16%, Tl s 12% and Ag d 10%) | 0.2979, 0.0355, 0.5440 | 0.1104 | 0.0132 | 0.2016 | allowed |
| 1.501 | V3 (O p 54%, Tl s 13% and Ag d 11%) | C1 (O p 30%, Hg p 16%, Tl s 12% and Ag d 10%) | 0.1373, 0.4114, 0.4020 | 0.0541 | 0.1621 | 0.1584 | allowed |
| 1.568 | V1 (O p 44%, Hg s 14% and Ag d 13%) | C2 (O p 28%, Tl p 13% and Hg p 12%) | 0.0653, 0.0110, 0.6238 | 0.0269 | 0.0045 | 0.2568 | allowed |
| 1.693 | V1 (O p 44%, Hg s 14% and Ag d 13%) | C3 (O p 30%, Hg p 12% and Hg d 12%) | 0.2159, 0.0214, 0.7027 | 0.0959 | 0.0095 | 0.3122 | allowed |
| 1.720 | V2 (O p 52%, Tl s 16% and Ag d 11%) | C2 (O p 28%, Tl p 13% and Hg p 12%) | 0.2884, 0.3536, 0.0009 | 0.1302 | 0.1597 | 0.0004 | allowed |
| 1.721 | V1 (O p 44%, Hg s 14% and Ag d 13%) | C4 (O p 33%, Ag d 10% and Hg p 10%) | 0.1466, 1.1526, 0.9448 | 0.0663 | 0.5208 | 0.4269 | allowed |
| 1.809 | V3 (O p 54%, Tl s 13% and Ag d 11%) | C2 (O p 28%, Tl p 13% and Hg p 12%) | 0.1712, 0.2514, 0.0542 | 0.0813 | 0.1194 | 0.0257 | allowed |
| 1.845 | V2 (O p 52%, Tl s 16% and Ag d 11%) | C3 (O p 30%, Hg p 12% and Hg d 12%) | 0.0144, 0.0756, 0.2375 | 0.0069 | 0.0366 | 0.1150 | allowed |
| 1.848 | V4 (O p 54%, Ag d 15% and Tl s 13%) | C1 (O p 30%, Hg p 16%, Tl s 12% and Ag d 10%) | 0.0005, 0.0014, 0.1981 | 0.0002 | 0.0007 | 0.0961 | allowed |
| 1.873 | V2 (O p 52%, Tl s 16% and Ag d 11%) | C4 (O p 33%, Ag d 10% and Hg p 10%) | 0.0008, 0.0023, 0.1080 | 0.0004 | 0.0011 | 0.0531 | allowed |
| 1.934 | V3 (O p 54%, Tl s 13% and Ag d 11%) | C3 (O p 30%, Hg p 12% and Hg d 12%) | 0.0940, 0.0065, 0.0015 | 0.0477 | 0.0033 | 0.0007 | weak |

The lowest transition, at (0.333, 0.5, 0), goes from O p 50%, Tl s 18% and Ag d 12% to O p 32% and Hg p 17%. It is allowed, with f = 0.118 along x.

#### The spectrum

These are rows of VASP's imaginary part, every 0.1 eV and then every 0.5, on the 3×2×2 mesh, from just under the gap, before any shift.

```
  frequency dependent IMAGINARY DIELECTRIC FUNCTION (independent particle, no local field effects) density-density
     E(ev)      X         Y         Z
    0.800000    0.001944    0.000330    0.001312
    0.900000    0.076702    0.027185    0.051632
    1.000000    0.440551    0.446599    0.281811
    1.100000    0.788710    1.470566    0.337014
    1.200000    1.819789    3.743237    1.041417
    1.300000    3.644917    6.877488    2.473647
    1.400000    6.027676    5.979567    3.270682
    1.500000    5.975763    5.069750    3.755885
    1.600000    6.126712    5.196462    4.385856
    1.700000    5.570382    5.614334    3.832308
    1.800000    4.740783    5.834069    3.385840
    1.900000    5.206176    5.935841    5.670167
    2.000000    6.082005    5.902172    6.888083
    2.100000    6.294022    5.891250    6.456840
    2.200000    6.074810    6.081950    7.600368
    2.300000    6.252588    5.533393    8.913932
    2.400000    6.500204    6.454193    8.003532
    2.500000    7.079289    8.157363    7.357775
    2.600000    7.509879    6.830880    7.981221
    2.700000    7.680335    6.581415    7.635957
    2.800000    6.935906    6.524964    7.660362
    2.900000    6.778572    5.730802    7.320058
    3.000000    6.175742    5.780293    6.071073
    3.100000    5.831546    6.103283    5.274374
    3.200000    5.882696    6.292311    6.327725
    3.300000    6.093515    6.423203    6.713406
    3.400000    5.346703    6.353175    6.584476
    3.500000    5.192550    6.480657    6.452488
    3.600000    4.699842    5.905787    6.346698
    3.700000    4.646582    5.455680    6.181147
    3.800000    4.927319    5.563457    5.979666
    3.900000    4.835663    5.641727    5.547586
    4.000000    4.514456    5.411615    5.228445
    4.100000    4.256924    5.661348    5.298604
    4.200000    4.495701    5.514756    5.344528
    4.300000    4.680863    5.363319    5.318178
    4.400000    4.550968    5.237250    5.185426
    4.500000    4.575105    5.087723    5.295678
    4.600000    4.219892    4.854607    5.411157
    4.700000    4.118324    4.459675    5.301719
    4.800000    4.266015    4.125986    5.057974
    4.900000    4.117375    3.766962    4.493243
    5.000000    4.056978    3.704339    4.424897
    5.100000    3.970406    3.446489    4.202076
    5.200000    4.102060    3.577051    4.204132
    5.300000    4.149197    3.534930    4.160130
    5.400000    4.022549    3.553440    4.159849
    5.500000    3.994662    3.762990    4.008138
    5.600000    4.144167    3.563437    3.782826
    5.700000    4.001662    3.532501    3.607210
    5.800000    4.009834    3.491926    3.558298
    5.900000    3.784908    3.463338    3.552679
    6.000000    3.619270    3.340509    3.450051
    6.100000    3.605443    3.359190    3.460775
    6.200000    3.303874    3.410288    3.525902
    6.300000    3.020603    3.471385    3.463571
    6.400000    2.929864    3.402363    3.369405
    6.500000    2.831019    3.350690    3.062589
    6.600000    2.642260    3.276733    2.941788
    6.700000    2.529413    3.095141    2.940779
    6.800000    2.556155    3.061646    3.057100
    6.900000    2.672999    3.038968    3.012498
    7.000000    2.686176    2.969518    2.920080
    7.100000    2.548839    2.891732    2.913333
    7.200000    2.465236    2.556099    2.816308
    7.300000    2.536268    2.461808    2.685608
    7.400000    2.500150    2.497807    2.637348
    7.500000    2.363843    2.477933    2.552565
    7.600000    2.300517    2.446368    2.569115
    7.700000    2.158978    2.398326    2.538633
    7.800000    2.100801    2.320664    2.431156
    7.900000    2.150244    2.255023    2.381552
    8.000000    2.139179    2.214039    2.280700
    8.100000    2.083967    2.156541    2.189296
    8.200000    1.969906    2.107412    2.162121
    8.300000    1.987914    2.078893    2.097103
    8.400000    1.984500    1.920251    2.101316
    8.500000    1.963098    1.850806    2.129481
    8.600000    1.972736    1.948428    2.088759
    8.700000    2.005910    1.987306    2.076418
    8.800000    2.022226    1.947708    2.016666
    8.900000    1.952993    1.904138    1.980050
    9.000000    1.922110    1.875281    1.970701
    9.100000    1.895417    1.839562    1.898786
    9.200000    1.848531    1.823102    1.818642
    9.300000    1.838094    1.771280    1.760841
    9.400000    1.868976    1.714878    1.715698
    9.500000    1.822642    1.714559    1.725185
    9.600000    1.799106    1.706869    1.695291
    9.700000    1.708139    1.717376    1.672057
    9.800000    1.606886    1.692342    1.612048
    9.900000    1.631116    1.695896    1.597331
   10.000000    1.682695    1.640876    1.600536
   10.100000    1.625514    1.569087    1.591074
   10.200000    1.571450    1.524533    1.559549
   10.300000    1.615514    1.540384    1.499640
   10.400000    1.602751    1.539786    1.452437
   10.500000    1.614507    1.510110    1.404847
   10.600000    1.536834    1.459566    1.400724
   10.700000    1.502225    1.464227    1.403034
   10.800000    1.463470    1.437184    1.324987
   10.900000    1.481929    1.378721    1.311784
   11.000000    1.504848    1.374515    1.322527
   11.500000    1.401777    1.273093    1.290393
   12.000000    1.236536    1.227962    1.239732
   12.500000    1.242359    1.206075    1.243494
   13.000000    1.202200    1.204214    1.151642
   13.500000    1.099297    1.102113    1.019782
   14.000000    1.036011    1.040865    1.004837
   14.500000    0.986192    1.032300    0.972772
   15.000000    0.948011    0.981002    0.972218
   15.500000    0.977949    0.942670    0.965264
   16.000000    0.970088    0.942875    1.016848
   16.500000    0.922043    0.932068    0.952124
   17.000000    0.934135    0.899846    0.901487
   17.500000    0.913207    0.862641    0.900613
   18.000000    0.962640    0.898897    0.898502
   18.500000    0.895737    0.851460    0.880598
   19.000000    0.979916    0.867747    0.869109
   19.500000    0.991852    0.913859    0.944122
   20.000000    1.008345    0.989899    0.959582
   20.500000    1.132853    1.122849    1.002945
   21.000000    1.142527    1.118472    1.069809
   21.500000    1.133995    1.126767    1.125143
   22.000000    1.152726    1.153153    1.197094
   22.500000    1.162921    1.194415    1.228827
   23.000000    1.213002    1.256987    1.243553
```

Every transition under 30 eV was moved up by the 0.358 eV that brings the gap to HSE06's, with its dipole kept, and ε₁ was found again. That takes the mean static permittivity from 8.17 to 7.39, with principal values from 6.90 to 7.65.

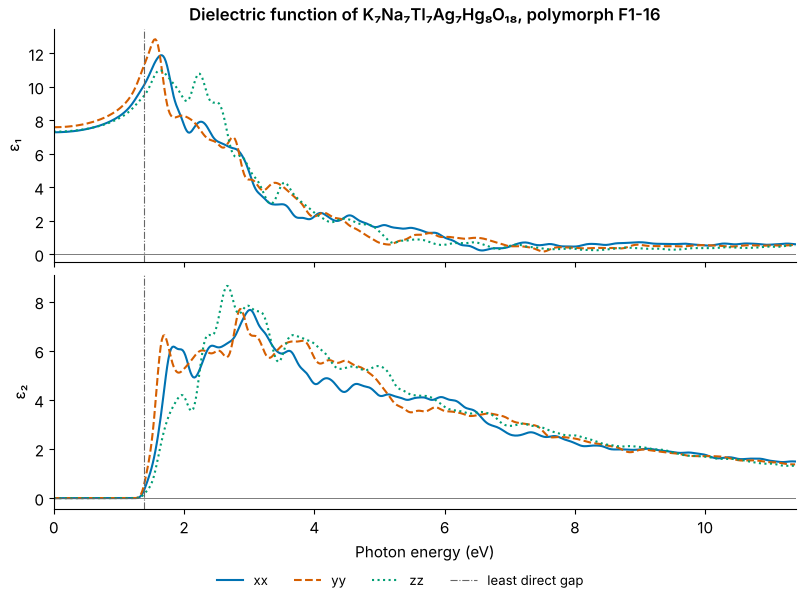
The real (top) and imaginary (bottom) diagonal parts of the dielectric tensor from independent transitions in r²SCAN+rVV10, moved up by 0.36 eV to HSE06's gap, smoothed by 0.05 eV.

The table gives the tensor that results, in the axes above, each value as a mean over 0.02 eV. The complex index is n + ik = √ε, the absorption coefficient is α = 4πk/λ, and the reflectance face on is |(√ε − 1)/(√ε + 1)|². In the table n, k and α are those of the mean of the tensor's diagonal, and R is the mean over its three principal polarisations.

| Energy (eV) | ε₁ xx | ε₁ yy | ε₁ zz | ε₁ xy | ε₁ xz | ε₁ yz | ε₂ xx | ε₂ yy | ε₂ zz | ε₂ xy | ε₂ xz | ε₂ yz | n | k | α (1/µm) | R (%) |
| --- | --- | --- | --- | --- | --- | --- | --- | --- | --- | --- | --- | --- | --- | --- | --- | --- |
| 0.0 | 7.28 | 7.58 | 7.32 | -0.14 | 0.33 | 0.15 | 0.00 | 0.00 | 0.00 | 0.00 | 0.00 | 0.00 | 2.719 | 0.000 | 0.00 | 21.4 |
| 0.4 | 7.40 | 7.72 | 7.42 | -0.15 | 0.35 | 0.16 | 0.00 | 0.00 | 0.00 | 0.00 | 0.00 | 0.00 | 2.741 | 0.000 | 0.00 | 21.6 |
| 0.5 | 7.47 | 7.80 | 7.48 | -0.15 | 0.36 | 0.17 | 0.00 | 0.00 | 0.00 | 0.00 | 0.00 | 0.00 | 2.754 | 0.000 | 0.00 | 21.8 |
| 0.6 | 7.56 | 7.90 | 7.56 | -0.15 | 0.38 | 0.17 | 0.00 | 0.00 | 0.00 | 0.00 | 0.00 | 0.00 | 2.770 | 0.000 | 0.00 | 22.0 |
| 0.7 | 7.67 | 8.03 | 7.66 | -0.15 | 0.40 | 0.18 | 0.00 | 0.00 | 0.00 | 0.00 | 0.00 | 0.00 | 2.791 | 0.000 | 0.00 | 22.3 |
| 0.8 | 7.82 | 8.19 | 7.78 | -0.15 | 0.42 | 0.20 | 0.00 | 0.00 | 0.00 | 0.00 | 0.00 | 0.00 | 2.816 | 0.000 | 0.00 | 22.6 |
| 0.9 | 7.99 | 8.40 | 7.92 | -0.16 | 0.45 | 0.21 | 0.00 | 0.00 | 0.00 | 0.00 | 0.00 | 0.00 | 2.847 | 0.000 | 0.00 | 23.0 |
| 1.0 | 8.22 | 8.66 | 8.11 | -0.16 | 0.49 | 0.24 | 0.00 | 0.00 | 0.00 | 0.00 | 0.00 | 0.00 | 2.886 | 0.000 | 0.00 | 23.5 |
| 1.1 | 8.52 | 9.02 | 8.34 | -0.16 | 0.55 | 0.27 | 0.00 | 0.00 | 0.00 | 0.00 | 0.00 | 0.00 | 2.937 | 0.000 | 0.00 | 24.2 |
| 1.2 | 8.94 | 9.52 | 8.66 | -0.17 | 0.62 | 0.33 | 0.00 | 0.00 | 0.00 | 0.00 | 0.00 | 0.00 | 3.007 | 0.000 | 0.00 | 25.0 |
| 1.3 | 9.57 | 10.37 | 9.11 | -0.17 | 0.74 | 0.42 | 0.00 | 0.00 | 0.00 | 0.00 | 0.00 | 0.00 | 3.112 | 0.000 | 0.00 | 26.3 |
| 1.4 | 10.15 | 11.43 | 9.49 | -0.07 | 1.06 | 0.51 | 0.58 | 0.89 | 0.33 | -0.03 | -0.04 | 0.07 | 3.220 | 0.093 | 1.32 | 27.6 |
| 1.5 | 11.04 | 12.50 | 10.26 | -0.05 | 1.53 | 0.92 | 1.11 | 1.91 | 0.46 | 0.15 | 0.37 | 0.23 | 3.361 | 0.173 | 2.62 | 29.2 |
| 1.6 | 11.82 | 13.08 | 11.10 | -0.23 | 1.53 | 0.76 | 2.46 | 5.41 | 1.63 | 0.37 | 1.16 | 1.31 | 3.493 | 0.453 | 7.35 | 31.5 |
| 1.7 | 11.99 | 9.52 | 10.85 | -0.77 | 1.21 | -0.44 | 4.54 | 7.01 | 2.87 | 0.14 | 1.78 | 0.86 | 3.361 | 0.715 | 12.31 | 31.6 |
| 1.8 | 10.06 | 8.09 | 10.36 | -0.37 | 0.34 | 0.42 | 6.43 | 5.58 | 3.61 | -0.44 | 2.35 | 0.57 | 3.189 | 0.817 | 14.90 | 30.2 |
| 1.9 | 8.67 | 8.22 | 9.92 | -0.03 | -0.34 | -0.19 | 5.91 | 5.01 | 4.04 | 0.21 | 2.17 | 1.76 | 3.096 | 0.806 | 15.51 | 29.5 |
| 2.0 | 7.64 | 8.30 | 9.14 | -1.25 | -1.37 | -1.86 | 6.19 | 5.27 | 4.32 | 0.38 | 2.25 | 1.10 | 3.020 | 0.871 | 17.66 | 30.0 |
| 2.1 | 7.13 | 8.08 | 9.27 | -1.10 | -2.13 | -1.43 | 4.92 | 5.55 | 3.32 | -1.48 | 0.96 | -0.78 | 2.960 | 0.776 | 16.53 | 27.5 |
| 2.2 | 7.89 | 7.71 | 10.99 | 0.38 | -1.84 | -0.19 | 4.94 | 5.94 | 4.17 | -1.09 | -0.12 | -0.64 | 3.086 | 0.813 | 18.12 | 29.1 |
| 2.3 | 7.95 | 7.13 | 10.42 | 0.22 | -0.96 | -0.11 | 5.66 | 6.05 | 6.54 | -0.80 | -0.69 | -0.09 | 3.078 | 0.988 | 23.04 | 30.0 |
| 2.4 | 7.27 | 6.78 | 8.91 | 1.04 | -0.45 | -0.24 | 6.30 | 5.84 | 6.61 | -0.82 | -0.09 | 0.01 | 2.961 | 1.055 | 25.67 | 29.7 |
| 2.5 | 6.72 | 6.73 | 9.21 | 1.34 | -0.95 | -0.50 | 6.11 | 6.03 | 6.79 | 0.57 | -0.29 | 0.14 | 2.950 | 1.070 | 27.11 | 29.5 |
| 2.6 | 6.61 | 6.20 | 8.58 | 0.16 | -0.34 | -0.88 | 6.18 | 5.88 | 8.43 | 1.27 | -0.74 | -0.32 | 2.915 | 1.171 | 30.87 | 29.9 |
| 2.7 | 6.36 | 6.85 | 6.40 | -0.67 | -0.16 | -0.55 | 6.37 | 5.63 | 8.77 | 0.80 | -0.21 | -1.07 | 2.834 | 1.221 | 33.42 | 30.0 |
| 2.8 | 6.35 | 7.08 | 5.69 | -0.83 | -0.54 | 0.39 | 6.62 | 7.36 | 7.39 | 0.28 | -0.51 | -1.06 | 2.822 | 1.262 | 35.80 | 30.4 |
| 2.9 | 5.85 | 4.74 | 5.97 | -0.96 | 0.02 | 0.80 | 7.29 | 7.82 | 7.68 | 0.01 | -0.97 | -0.45 | 2.730 | 1.391 | 40.89 | 31.3 |
| 3.0 | 4.98 | 4.46 | 5.04 | -0.98 | 0.66 | 0.55 | 7.80 | 6.51 | 7.90 | -0.59 | -0.77 | 0.34 | 2.614 | 1.416 | 43.05 | 30.6 |
| 3.1 | 3.72 | 4.34 | 4.56 | -0.38 | 1.12 | -0.21 | 7.31 | 6.70 | 7.54 | -1.04 | -0.08 | 0.11 | 2.503 | 1.435 | 45.10 | 30.2 |
| 3.2 | 3.53 | 3.68 | 3.88 | 0.20 | 0.69 | 0.06 | 6.85 | 6.18 | 7.68 | -0.68 | 0.80 | -0.34 | 2.401 | 1.438 | 46.62 | 29.4 |
| 3.3 | 3.01 | 4.08 | 2.94 | 0.04 | -0.14 | 0.32 | 6.48 | 5.58 | 6.82 | -0.43 | 0.74 | -0.14 | 2.288 | 1.376 | 46.02 | 28.0 |
| 3.4 | 2.96 | 4.32 | 3.14 | 0.22 | -0.36 | 0.18 | 6.02 | 5.94 | 5.59 | -0.49 | 0.26 | 0.04 | 2.267 | 1.290 | 44.46 | 26.6 |
| 3.5 | 3.00 | 4.11 | 4.36 | 0.26 | -0.16 | 0.11 | 5.83 | 6.22 | 5.59 | -0.22 | -0.08 | -0.06 | 2.328 | 1.263 | 44.80 | 26.6 |
| 3.6 | 2.87 | 3.77 | 4.12 | 0.24 | 0.20 | 0.21 | 6.07 | 6.35 | 6.66 | -0.20 | 0.00 | -0.07 | 2.333 | 1.363 | 49.73 | 28.1 |
| 3.7 | 2.15 | 3.38 | 3.47 | 0.24 | 0.09 | 0.23 | 5.77 | 6.39 | 6.61 | 0.02 | 0.32 | 0.12 | 2.229 | 1.403 | 52.63 | 28.2 |
| 3.8 | 2.22 | 3.11 | 3.11 | 0.06 | -0.05 | 0.01 | 5.23 | 6.40 | 6.55 | 0.08 | 0.23 | 0.10 | 2.180 | 1.391 | 53.57 | 27.6 |
| 3.9 | 2.04 | 2.42 | 2.83 | -0.04 | -0.10 | 0.02 | 5.08 | 6.34 | 6.41 | 0.07 | 0.24 | 0.05 | 2.104 | 1.412 | 55.82 | 27.6 |
| 4.0 | 2.24 | 2.18 | 2.46 | -0.18 | -0.16 | -0.11 | 4.55 | 5.65 | 6.32 | 0.11 | 0.10 | -0.11 | 2.032 | 1.355 | 54.95 | 26.2 |
| 4.1 | 2.55 | 2.48 | 2.24 | -0.40 | -0.03 | 0.15 | 4.79 | 5.41 | 6.03 | -0.15 | 0.05 | -0.23 | 2.043 | 1.324 | 55.02 | 25.8 |
| 4.2 | 2.26 | 2.45 | 1.95 | -0.11 | -0.01 | 0.24 | 4.92 | 5.66 | 5.83 | -0.34 | 0.10 | -0.10 | 2.015 | 1.356 | 57.74 | 26.2 |
| 4.3 | 2.00 | 2.13 | 1.90 | -0.11 | 0.01 | 0.24 | 4.74 | 5.55 | 5.35 | -0.19 | 0.03 | 0.08 | 1.949 | 1.337 | 58.27 | 25.6 |
| 4.4 | 1.99 | 2.17 | 2.12 | -0.14 | 0.26 | -0.02 | 4.35 | 5.51 | 5.24 | -0.28 | 0.14 | 0.07 | 1.943 | 1.296 | 57.79 | 24.8 |
| 4.5 | 2.33 | 1.82 | 2.13 | -0.08 | 0.09 | 0.04 | 4.31 | 5.64 | 5.32 | -0.40 | 0.57 | -0.21 | 1.949 | 1.306 | 59.55 | 24.9 |
| 4.6 | 2.28 | 1.58 | 1.97 | 0.12 | -0.41 | 0.23 | 4.67 | 5.40 | 5.39 | -0.35 | 0.40 | -0.17 | 1.930 | 1.334 | 62.22 | 25.6 |
| 4.7 | 1.95 | 1.38 | 1.79 | 0.08 | -0.25 | 0.29 | 4.62 | 5.37 | 5.26 | -0.21 | -0.04 | -0.13 | 1.880 | 1.352 | 64.42 | 25.8 |
| 4.8 | 1.86 | 1.11 | 1.79 | 0.03 | 0.08 | 0.37 | 4.54 | 5.17 | 5.18 | -0.34 | 0.11 | -0.04 | 1.844 | 1.346 | 65.50 | 25.6 |
| 4.9 | 1.61 | 0.90 | 1.71 | 0.28 | -0.03 | 0.36 | 4.44 | 4.99 | 5.33 | -0.28 | 0.38 | 0.02 | 1.806 | 1.362 | 67.65 | 25.8 |
| 5.0 | 1.66 | 0.65 | 1.35 | 0.20 | -0.26 | 0.46 | 4.10 | 4.67 | 5.40 | -0.03 | 0.36 | 0.12 | 1.746 | 1.353 | 68.56 | 25.6 |
| 5.1 | 1.78 | 0.59 | 0.97 | 0.03 | -0.32 | 0.33 | 4.24 | 4.35 | 5.26 | -0.08 | 0.23 | 0.32 | 1.712 | 1.349 | 69.71 | 25.6 |
| 5.2 | 1.57 | 0.58 | 0.59 | 0.07 | -0.31 | 0.20 | 4.17 | 3.93 | 4.81 | -0.15 | 0.19 | 0.25 | 1.630 | 1.320 | 69.57 | 24.9 |
| 5.3 | 1.57 | 0.83 | 0.82 | 0.09 | -0.36 | 0.25 | 4.12 | 3.74 | 4.41 | -0.10 | 0.18 | 0.20 | 1.628 | 1.256 | 67.49 | 23.4 |
| 5.4 | 1.51 | 0.84 | 0.79 | 0.03 | -0.45 | 0.31 | 3.98 | 3.60 | 4.35 | -0.09 | 0.10 | 0.29 | 1.605 | 1.238 | 67.73 | 23.0 |
| 5.5 | 1.61 | 1.13 | 0.88 | 0.01 | -0.47 | 0.22 | 4.06 | 3.45 | 4.18 | -0.16 | -0.06 | 0.47 | 1.626 | 1.199 | 66.84 | 22.1 |
| 5.6 | 1.47 | 1.16 | 0.88 | 0.11 | -0.35 | 0.00 | 4.09 | 3.60 | 4.17 | -0.17 | -0.19 | 0.47 | 1.627 | 1.215 | 68.96 | 22.3 |
| 5.7 | 1.33 | 1.20 | 0.84 | 0.07 | -0.28 | -0.06 | 4.13 | 3.49 | 4.17 | -0.04 | -0.19 | 0.33 | 1.614 | 1.217 | 70.33 | 22.3 |
| 5.8 | 1.27 | 1.30 | 0.66 | -0.02 | -0.16 | -0.02 | 3.95 | 3.67 | 4.10 | -0.10 | -0.25 | 0.34 | 1.601 | 1.219 | 71.69 | 22.4 |
| 5.9 | 1.27 | 1.04 | 0.57 | -0.02 | -0.03 | -0.14 | 4.12 | 3.70 | 3.93 | -0.17 | -0.16 | 0.36 | 1.580 | 1.240 | 74.13 | 22.9 |
| 6.0 | 0.96 | 1.04 | 0.55 | 0.05 | -0.05 | -0.24 | 4.09 | 3.52 | 3.70 | -0.23 | 0.01 | 0.24 | 1.535 | 1.228 | 74.71 | 22.7 |
| 6.1 | 0.89 | 1.02 | 0.65 | 0.13 | -0.22 | -0.20 | 3.97 | 3.54 | 3.59 | -0.18 | 0.02 | 0.09 | 1.525 | 1.213 | 75.01 | 22.3 |
| 6.2 | 0.64 | 0.98 | 0.68 | 0.11 | -0.28 | -0.10 | 3.97 | 3.48 | 3.57 | -0.12 | -0.13 | 0.03 | 1.503 | 1.222 | 76.79 | 22.6 |
| 6.3 | 0.51 | 0.90 | 0.64 | 0.09 | -0.19 | 0.01 | 3.68 | 3.42 | 3.50 | -0.11 | -0.25 | 0.10 | 1.464 | 1.207 | 77.06 | 22.3 |
| 6.4 | 0.50 | 0.97 | 0.70 | 0.03 | -0.07 | -0.06 | 3.63 | 3.32 | 3.42 | -0.14 | -0.26 | 0.17 | 1.459 | 1.185 | 76.86 | 21.7 |
| 6.5 | 0.27 | 0.98 | 0.72 | 0.09 | -0.02 | -0.08 | 3.50 | 3.38 | 3.50 | -0.20 | -0.22 | 0.13 | 1.445 | 1.197 | 78.86 | 22.1 |
| 6.6 | 0.21 | 0.94 | 0.56 | 0.13 | 0.05 | -0.08 | 3.16 | 3.43 | 3.51 | -0.17 | -0.21 | 0.15 | 1.411 | 1.192 | 79.73 | 22.1 |
| 6.7 | 0.34 | 0.81 | 0.45 | 0.18 | 0.09 | -0.12 | 2.97 | 3.45 | 3.43 | -0.17 | -0.11 | 0.09 | 1.389 | 1.183 | 80.31 | 21.9 |
| 6.8 | 0.37 | 0.69 | 0.27 | 0.19 | 0.07 | -0.06 | 2.91 | 3.39 | 3.25 | -0.05 | -0.10 | 0.11 | 1.353 | 1.177 | 81.13 | 21.9 |
| 6.9 | 0.35 | 0.58 | 0.37 | 0.06 | 0.12 | -0.17 | 2.75 | 3.35 | 2.98 | -0.07 | -0.04 | 0.16 | 1.321 | 1.145 | 80.10 | 21.1 |
| 7.0 | 0.45 | 0.46 | 0.50 | 0.11 | 0.07 | -0.23 | 2.58 | 3.19 | 2.94 | -0.16 | 0.05 | -0.01 | 1.306 | 1.111 | 78.82 | 20.3 |
| 7.1 | 0.61 | 0.49 | 0.60 | 0.15 | -0.02 | -0.10 | 2.54 | 3.07 | 2.97 | -0.11 | 0.05 | -0.10 | 1.320 | 1.083 | 77.96 | 19.4 |
| 7.2 | 0.71 | 0.47 | 0.52 | 0.14 | -0.05 | -0.01 | 2.58 | 3.05 | 3.06 | -0.13 | 0.02 | -0.08 | 1.326 | 1.091 | 79.65 | 19.6 |
| 7.3 | 0.68 | 0.41 | 0.42 | 0.18 | -0.06 | 0.06 | 2.70 | 3.00 | 2.97 | -0.12 | -0.02 | -0.03 | 1.311 | 1.102 | 81.51 | 20.0 |
| 7.4 | 0.54 | 0.32 | 0.42 | 0.19 | -0.06 | 0.08 | 2.64 | 2.97 | 2.92 | -0.09 | -0.05 | 0.06 | 1.285 | 1.107 | 83.01 | 20.3 |
| 7.5 | 0.54 | 0.12 | 0.33 | 0.19 | -0.01 | 0.01 | 2.50 | 2.77 | 2.89 | -0.05 | -0.09 | 0.09 | 1.239 | 1.097 | 83.42 | 20.3 |
| 7.6 | 0.63 | 0.26 | 0.29 | 0.16 | 0.04 | 0.00 | 2.48 | 2.46 | 2.76 | -0.04 | -0.02 | 0.05 | 1.223 | 1.050 | 80.89 | 19.1 |
| 7.7 | 0.56 | 0.42 | 0.31 | 0.16 | -0.02 | 0.06 | 2.55 | 2.48 | 2.68 | -0.05 | 0.01 | 0.05 | 1.232 | 1.043 | 81.42 | 18.9 |
| 7.8 | 0.45 | 0.42 | 0.30 | 0.14 | -0.04 | 0.08 | 2.42 | 2.50 | 2.60 | -0.07 | -0.04 | 0.13 | 1.209 | 1.036 | 81.91 | 18.8 |
| 7.9 | 0.47 | 0.40 | 0.36 | 0.20 | 0.04 | 0.02 | 2.34 | 2.46 | 2.54 | -0.11 | -0.05 | 0.20 | 1.203 | 1.018 | 81.48 | 18.3 |
| 8.0 | 0.45 | 0.38 | 0.33 | 0.28 | 0.03 | -0.07 | 2.24 | 2.43 | 2.57 | -0.02 | 0.04 | 0.21 | 1.190 | 1.014 | 82.24 | 18.3 |
| 8.1 | 0.51 | 0.35 | 0.26 | 0.22 | -0.03 | -0.12 | 2.11 | 2.36 | 2.49 | 0.06 | 0.04 | 0.16 | 1.167 | 0.994 | 81.64 | 17.9 |
| 8.2 | 0.63 | 0.35 | 0.26 | 0.16 | -0.07 | -0.14 | 2.12 | 2.29 | 2.41 | 0.06 | 0.03 | 0.12 | 1.167 | 0.974 | 80.95 | 17.4 |
| 8.3 | 0.61 | 0.38 | 0.23 | 0.16 | -0.08 | -0.15 | 2.14 | 2.23 | 2.34 | 0.04 | -0.02 | 0.07 | 1.158 | 0.966 | 81.26 | 17.3 |
| 8.4 | 0.58 | 0.38 | 0.25 | 0.15 | -0.05 | -0.11 | 2.14 | 2.21 | 2.23 | 0.07 | -0.05 | 0.01 | 1.147 | 0.956 | 81.43 | 17.1 |
| 8.5 | 0.54 | 0.37 | 0.30 | 0.13 | -0.02 | -0.07 | 2.02 | 2.13 | 2.17 | 0.06 | -0.03 | 0.04 | 1.129 | 0.934 | 80.44 | 16.5 |
| 8.6 | 0.65 | 0.38 | 0.33 | 0.12 | -0.04 | -0.10 | 1.97 | 2.10 | 2.14 | 0.08 | 0.00 | 0.06 | 1.134 | 0.914 | 79.66 | 15.9 |
| 8.7 | 0.67 | 0.33 | 0.37 | 0.07 | -0.07 | -0.11 | 1.99 | 2.02 | 2.09 | 0.06 | -0.04 | 0.02 | 1.126 | 0.903 | 79.63 | 15.7 |
| 8.8 | 0.68 | 0.41 | 0.41 | 0.09 | -0.05 | -0.08 | 1.97 | 1.87 | 2.12 | 0.03 | -0.06 | 0.02 | 1.128 | 0.881 | 78.56 | 15.0 |
| 8.9 | 0.70 | 0.56 | 0.37 | 0.11 | -0.03 | -0.08 | 1.96 | 1.88 | 2.11 | 0.04 | -0.08 | 0.01 | 1.140 | 0.869 | 78.42 | 14.6 |
| 9.0 | 0.72 | 0.57 | 0.36 | 0.09 | 0.01 | -0.06 | 1.99 | 1.99 | 2.09 | 0.06 | -0.06 | -0.01 | 1.150 | 0.878 | 80.12 | 14.8 |
| 9.1 | 0.69 | 0.50 | 0.32 | 0.09 | -0.01 | -0.04 | 2.02 | 1.97 | 2.05 | 0.05 | -0.04 | 0.02 | 1.135 | 0.886 | 81.71 | 15.1 |
| 9.2 | 0.63 | 0.48 | 0.33 | 0.08 | 0.00 | -0.05 | 1.99 | 1.93 | 1.99 | 0.06 | -0.07 | 0.03 | 1.120 | 0.879 | 81.94 | 15.0 |
| 9.3 | 0.62 | 0.49 | 0.33 | 0.08 | 0.02 | -0.05 | 1.94 | 1.90 | 1.98 | 0.05 | -0.06 | 0.02 | 1.114 | 0.871 | 82.12 | 14.8 |
| 9.4 | 0.61 | 0.47 | 0.28 | 0.06 | 0.03 | -0.04 | 1.92 | 1.86 | 1.95 | 0.06 | -0.05 | 0.03 | 1.100 | 0.868 | 82.70 | 14.9 |
| 9.5 | 0.60 | 0.49 | 0.27 | 0.04 | 0.04 | -0.05 | 1.88 | 1.83 | 1.86 | 0.03 | -0.06 | 0.04 | 1.087 | 0.854 | 82.20 | 14.6 |
| 9.6 | 0.62 | 0.47 | 0.28 | 0.08 | 0.07 | -0.06 | 1.83 | 1.81 | 1.80 | 0.01 | -0.03 | 0.03 | 1.079 | 0.841 | 81.85 | 14.3 |
| 9.7 | 0.64 | 0.47 | 0.32 | 0.10 | 0.06 | -0.06 | 1.86 | 1.74 | 1.73 | 0.05 | 0.01 | 0.02 | 1.075 | 0.825 | 81.12 | 13.9 |
| 9.8 | 0.58 | 0.52 | 0.37 | 0.06 | 0.03 | -0.06 | 1.85 | 1.71 | 1.72 | 0.06 | 0.01 | 0.02 | 1.077 | 0.819 | 81.30 | 13.6 |
| 9.9 | 0.56 | 0.53 | 0.36 | 0.06 | 0.04 | -0.06 | 1.80 | 1.70 | 1.71 | 0.04 | 0.01 | 0.00 | 1.071 | 0.811 | 81.43 | 13.5 |
| 10.0 | 0.52 | 0.55 | 0.37 | 0.07 | 0.04 | -0.04 | 1.78 | 1.72 | 1.69 | 0.04 | 0.04 | 0.01 | 1.067 | 0.810 | 82.14 | 13.5 |
| 10.1 | 0.51 | 0.52 | 0.35 | 0.06 | 0.01 | -0.06 | 1.66 | 1.71 | 1.65 | 0.05 | 0.04 | 0.01 | 1.048 | 0.797 | 81.62 | 13.3 |
| 10.2 | 0.61 | 0.52 | 0.39 | 0.07 | 0.01 | -0.03 | 1.61 | 1.70 | 1.60 | 0.03 | 0.04 | -0.01 | 1.053 | 0.778 | 80.40 | 12.7 |
| 10.3 | 0.65 | 0.47 | 0.42 | 0.08 | -0.01 | -0.02 | 1.65 | 1.67 | 1.59 | 0.06 | 0.06 | 0.02 | 1.056 | 0.776 | 81.03 | 12.6 |
| 10.4 | 0.60 | 0.45 | 0.42 | 0.06 | -0.03 | -0.04 | 1.67 | 1.61 | 1.60 | 0.07 | 0.04 | 0.02 | 1.046 | 0.778 | 82.02 | 12.7 |
| 10.5 | 0.59 | 0.48 | 0.39 | 0.04 | -0.05 | -0.05 | 1.59 | 1.54 | 1.58 | 0.07 | 0.04 | 0.02 | 1.032 | 0.761 | 81.00 | 12.4 |
| 10.6 | 0.65 | 0.53 | 0.37 | 0.04 | -0.06 | -0.06 | 1.59 | 1.53 | 1.53 | 0.07 | 0.00 | -0.01 | 1.037 | 0.747 | 80.29 | 12.0 |
| 10.7 | 0.63 | 0.54 | 0.38 | 0.02 | -0.06 | -0.03 | 1.61 | 1.54 | 1.47 | 0.06 | -0.01 | -0.02 | 1.035 | 0.745 | 80.75 | 11.9 |
| 10.8 | 0.62 | 0.52 | 0.40 | 0.02 | -0.03 | -0.02 | 1.61 | 1.53 | 1.44 | 0.03 | -0.05 | -0.02 | 1.031 | 0.741 | 81.14 | 11.9 |
| 10.9 | 0.56 | 0.50 | 0.44 | 0.04 | 0.00 | 0.01 | 1.59 | 1.49 | 1.39 | 0.03 | -0.02 | -0.01 | 1.018 | 0.732 | 80.89 | 11.7 |
| 11.0 | 0.57 | 0.54 | 0.46 | 0.05 | -0.01 | 0.01 | 1.51 | 1.46 | 1.41 | 0.03 | -0.01 | 0.03 | 1.019 | 0.717 | 79.96 | 11.2 |
| 11.1 | 0.59 | 0.52 | 0.43 | 0.07 | -0.01 | -0.01 | 1.49 | 1.46 | 1.37 | 0.04 | -0.01 | 0.04 | 1.011 | 0.714 | 80.32 | 11.3 |
| 11.2 | 0.63 | 0.51 | 0.48 | 0.07 | -0.02 | -0.01 | 1.46 | 1.41 | 1.31 | 0.06 | 0.00 | 0.04 | 1.008 | 0.691 | 78.39 | 10.6 |
| 11.3 | 0.64 | 0.55 | 0.52 | 0.05 | -0.01 | -0.03 | 1.50 | 1.37 | 1.32 | 0.08 | -0.02 | 0.06 | 1.019 | 0.686 | 78.56 | 10.4 |
| 11.5 | 0.61 | 0.56 | 0.55 | 0.04 | 0.00 | -0.05 | 1.44 | 1.37 | 1.31 | 0.11 | 0.00 | 0.04 | 1.015 | 0.678 | 79.01 | 10.2 |
| 12.0 | 0.59 | 0.62 | 0.55 | 0.01 | -0.04 | -0.05 | 1.37 | 1.28 | 1.23 | 0.06 | -0.01 | 0.02 | 1.003 | 0.646 | 78.55 | 9.4 |
| 12.5 | 0.66 | 0.68 | 0.59 | -0.02 | 0.02 | -0.05 | 1.20 | 1.25 | 1.20 | 0.04 | -0.01 | -0.02 | 1.005 | 0.605 | 76.60 | 8.4 |
| 13.0 | 0.69 | 0.68 | 0.60 | -0.01 | -0.01 | 0.00 | 1.26 | 1.23 | 1.19 | 0.03 | -0.01 | 0.00 | 1.012 | 0.607 | 79.97 | 8.4 |
| 13.5 | 0.64 | 0.62 | 0.58 | -0.01 | 0.00 | -0.01 | 1.20 | 1.17 | 1.11 | 0.04 | -0.02 | 0.00 | 0.982 | 0.591 | 80.81 | 8.2 |
| 14.0 | 0.65 | 0.64 | 0.67 | 0.00 | 0.01 | -0.04 | 1.07 | 1.04 | 0.99 | 0.02 | -0.03 | 0.00 | 0.967 | 0.532 | 75.55 | 6.9 |
| 14.5 | 0.68 | 0.70 | 0.70 | -0.03 | -0.01 | -0.03 | 1.00 | 1.02 | 1.00 | 0.02 | 0.02 | 0.00 | 0.979 | 0.514 | 75.56 | 6.3 |
| 15.0 | 0.73 | 0.70 | 0.71 | -0.02 | -0.01 | -0.04 | 0.98 | 0.99 | 0.99 | 0.02 | -0.01 | 0.02 | 0.983 | 0.502 | 76.34 | 6.0 |
| 15.5 | 0.76 | 0.75 | 0.76 | 0.00 | 0.01 | -0.05 | 0.96 | 0.98 | 0.96 | 0.03 | -0.04 | -0.01 | 0.997 | 0.485 | 76.16 | 5.6 |
| 16.0 | 0.82 | 0.78 | 0.78 | -0.02 | 0.01 | -0.04 | 0.99 | 0.93 | 0.94 | 0.02 | 0.01 | -0.03 | 1.009 | 0.473 | 76.76 | 5.3 |
| 16.5 | 0.81 | 0.78 | 0.75 | -0.02 | -0.02 | 0.00 | 0.95 | 0.91 | 0.94 | -0.01 | 0.02 | -0.03 | 0.999 | 0.468 | 78.25 | 5.2 |
| 17.0 | 0.83 | 0.82 | 0.75 | -0.02 | 0.00 | -0.02 | 0.95 | 0.93 | 0.89 | -0.02 | -0.01 | -0.03 | 1.006 | 0.458 | 78.95 | 5.0 |
| 17.5 | 0.82 | 0.81 | 0.81 | -0.01 | 0.02 | -0.01 | 0.92 | 0.90 | 0.93 | 0.02 | -0.01 | -0.03 | 1.010 | 0.452 | 80.16 | 4.8 |
| 18.0 | 0.90 | 0.86 | 0.81 | -0.02 | 0.01 | -0.02 | 0.95 | 0.90 | 0.91 | -0.01 | 0.00 | -0.03 | 1.028 | 0.448 | 81.77 | 4.7 |
| 18.5 | 0.83 | 0.81 | 0.79 | -0.02 | 0.01 | 0.00 | 0.95 | 0.88 | 0.85 | -0.01 | -0.01 | -0.01 | 1.005 | 0.445 | 83.35 | 4.7 |
| 19.0 | 0.92 | 0.90 | 0.85 | -0.01 | 0.00 | -0.02 | 0.93 | 0.87 | 0.85 | -0.01 | 0.00 | -0.01 | 1.036 | 0.427 | 82.13 | 4.2 |
| 19.5 | 0.87 | 0.92 | 0.91 | 0.01 | 0.00 | -0.02 | 0.99 | 0.89 | 0.89 | -0.01 | 0.01 | -0.02 | 1.048 | 0.440 | 87.01 | 4.5 |
| 20.0 | 0.89 | 0.98 | 0.87 | -0.01 | 0.00 | 0.00 | 0.99 | 0.93 | 0.96 | -0.03 | 0.02 | -0.06 | 1.058 | 0.453 | 91.91 | 4.7 |
| 20.5 | 0.93 | 0.99 | 0.90 | -0.02 | -0.01 | 0.03 | 1.06 | 1.03 | 0.99 | -0.04 | 0.02 | -0.03 | 1.080 | 0.476 | 98.95 | 5.1 |
| 21.0 | 0.84 | 0.86 | 0.91 | 0.02 | 0.00 | 0.02 | 1.15 | 1.11 | 1.06 | -0.02 | -0.03 | 0.03 | 1.067 | 0.517 | 110.14 | 6.0 |
| 21.5 | 0.73 | 0.80 | 0.86 | 0.02 | 0.01 | 0.01 | 1.15 | 1.14 | 1.15 | 0.01 | 0.02 | -0.01 | 1.047 | 0.547 | 119.29 | 6.7 |
| 22.0 | 0.72 | 0.75 | 0.77 | 0.05 | -0.01 | 0.02 | 1.11 | 1.14 | 1.13 | 0.01 | 0.02 | -0.02 | 1.024 | 0.552 | 123.03 | 6.9 |
| 22.5 | 0.66 | 0.70 | 0.69 | 0.04 | -0.01 | 0.00 | 1.13 | 1.19 | 1.21 | 0.04 | -0.01 | -0.02 | 1.011 | 0.582 | 132.76 | 7.7 |
| 23.0 | 0.62 | 0.62 | 0.56 | -0.03 | 0.04 | 0.01 | 1.18 | 1.19 | 1.26 | 0.04 | 0.02 | 0.00 | 0.987 | 0.613 | 142.93 | 8.7 |
| 23.5 | 0.47 | 0.44 | 0.37 | 0.01 | 0.00 | 0.03 | 1.24 | 1.25 | 1.25 | 0.02 | -0.01 | -0.02 | 0.933 | 0.668 | 159.14 | 10.8 |

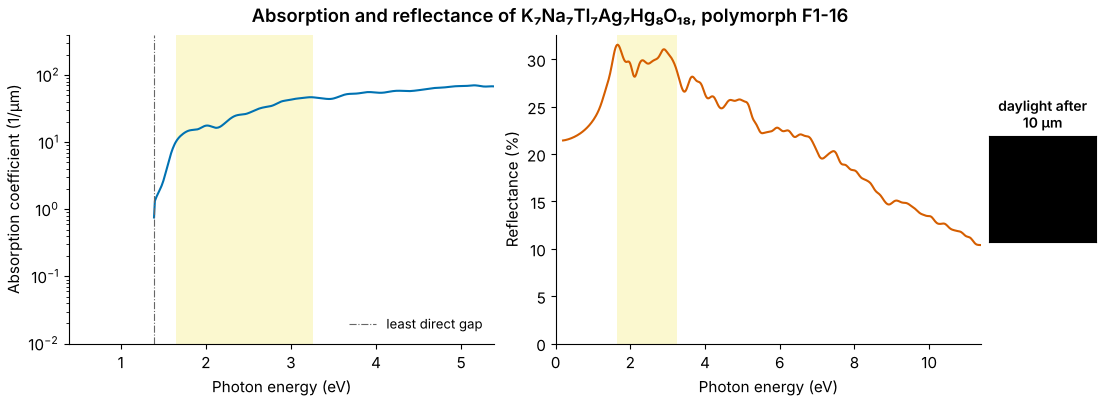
The absorption coefficient of the mean permittivity (left), and the reflectance face on as a mean over polarisations, smoothed by 0.05 eV (middle), moved up by 0.36 eV to HSE06's gap. Yellow marks the visible range. The square is the colour of daylight after 10 µm of the crystal, with no loss to reflection.

Daylight that has passed 10 µm of the crystal has the CIELAB coordinates L* 0, a* 0, b* 0, which is black. With no shift it has L* 0, a* 0, b* 0, which is black. Daylight and the eye are the CIE's standards, D65 and the observer of 1931.

These are the most prominent peaks of the mean ε₂ between bands below 11 eV, after smoothing by 0.1 eV. The shares are those of the transitions within 0.25 eV of each, by the shells on which they start and end.

| Energy (eV) | ε₂ | Largest shares |
| --- | --- | --- |
| 2.94 | 7.39 | O p → O p 19% and O p → Hg p 8% |

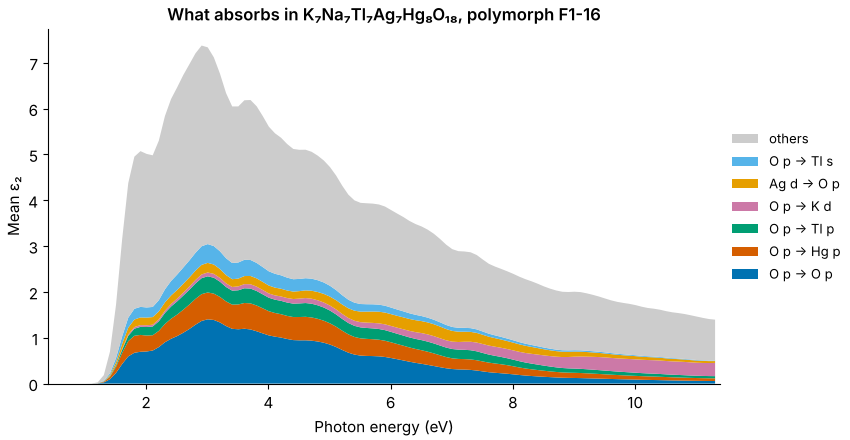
The mean ε₂, moved up by 0.36 eV to HSE06's gap, smoothed by 0.1 eV and split by the shells on which its transitions start and end. The shares are those at the coarser mesh's points, by the states' weights in the atoms' spheres.

#### Energy loss and films

A fast electron loses energy in proportion to −Im(1/ε), which peaks at a plasmon, where ε₁ passes through zero. A peak at which ε₁ stays far from zero comes from transitions between bands, and the main plasmon can lie above the range shown. Local fields, which are left out, move such peaks, and transitions above 30 eV count here only by their static part. The curve is highest near the end of its range, and isn't reliable there, since local fields can damp such a rise strongly and the calculated bands are running out.

A free-standing film of thickness d passes the share |(1 − r²) e^(iδ) / (1 − r² e^(2iδ))|² of the light, with r = (√ε − 1)/(√ε + 1) and δ = 2π √ε d/λ. The table gives it in %, for the mean permittivity.

| Wavelength (nm) | 50 nm | 200 nm | 1000 nm |
| --- | --- | --- | --- |
| 193 | 2.2 | 0.0 | 0.0 |
| 248 | 2.9 | 0.0 | 0.0 |
| 355 | 7.6 | 0.0 | 0.0 |
| 405 | 6.9 | 0.0 | 0.0 |
| 486 | 12.4 | 0.2 | 0.0 |
| 589 | 20.0 | 2.1 | 0.0 |
| 656 | 19.4 | 2.5 | 0.0 |
| 1064 | 49.1 | 80.9 | 38.8 |
| 1550 | 69.4 | 53.5 | 44.2 |
| 2500 | 85.9 | 42.0 | 66.5 |

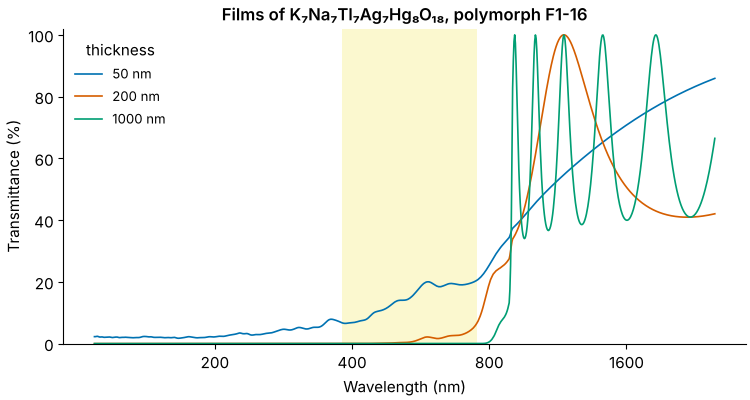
The transmittance of free-standing films of fine grains, with their interference fringes, moved up by 0.36 eV to HSE06's gap. Yellow marks the visible range.

#### Refractive index

Under the gap the principal indices are the roots of the tensor's eigenvalues, and the birefringence is the greatest less the least. The lattice's part, which lowers the index in the infrared, is left out.

| Wavelength (nm) | Least | Middle | Greatest | Mean | Birefringence |
| --- | --- | --- | --- | --- | --- |
| 1064 | 2.822 | 3.039 | 3.071 | 2.977 | 0.249 |
| 1550 | 2.703 | 2.865 | 2.876 | 2.815 | 0.173 |
| 2500 | 2.655 | 2.798 | 2.805 | 2.752 | 0.150 |
| 5000 | 2.634 | 2.771 | 2.776 | 2.727 | 0.142 |

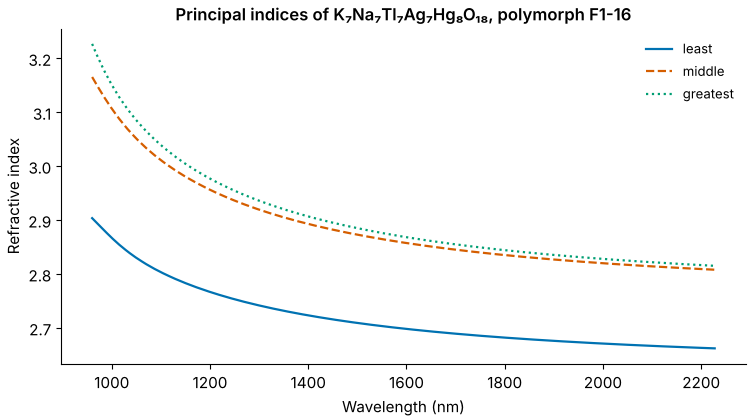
The three principal refractive indices where the crystal doesn't absorb by direct transitions, moved up by 0.36 eV to HSE06's gap. The lattice's part is left out.

Up to 1.04 eV the mean permittivity fits Sellmeier's form n² = 4.6177 + 2.7785 λ²/(λ² − 0.38681), with λ in µm, and misses by 8.7e-04 as a root mean square. From it come the group index, n − λ dn/dλ, and the dispersion of the group velocity, λ³/(2πc²) d²n/dλ². The lattice's part, which turns the dispersion negative in the infrared, is left out.

| Wavelength (nm) | Index | Group index | Dispersion (fs²/mm) |
| --- | --- | --- | --- |
| 1550 | 2.816 | 3.042 | 2284 |
| 2500 | 2.753 | 2.824 | 1017 |

#### Excitons

The gap is indirect, so this is the exciton between the two band edges, and not the one that light makes directly. The band structure's run gave the edges' curvatures along x, y and z, as inverse masses in units of the free electron's: 0.793, 0.730, 0.126 for holes and 0.394, 0.514, 0.378 for electrons. Their means are 0.550 and 0.429, so the reduced mass is μ = 1/(0.550 + 0.429) = 1.022. With the electronic permittivity ε = 7.39, the hydrogen model binds an exciton by 13.606 eV × μ/ε² = 254 meV, at a radius of 0.529 Å × ε/μ = 3.8 Å. That radius is under 8 Å, the least at which the model is trusted here, so the number only says that the exciton is tightly bound.

#### As a solar absorber

A film of thickness d with a mirror behind it absorbs the share 1 − exp(−2αd) of each energy in the standard spectrum AM1.5G (ASTM G173, 1000 W/m²), which gives its short-circuit current J. Its dark current is taken as the emission of a perfect absorber with its gap of 1.3915 eV, without spin–orbit coupling, at 300 K: J₀ = 2πq (kT)³ (x² + 2x + 2) exp(−x)/(h³c²) = 3.46e-18 mA/cm², with q the electron's charge and x the gap over kT. So a weak edge lowers the current, and isn't allowed to raise the open-circuit voltage, V = kT ln(J/J₀ + 1)/q. The efficiency is the greatest power on the diode's curve, J × V × the fill factor, over the sunlight's. All the sunlight above the gap would give 33.2 mA/cm² and 33.5%, which is Shockley and Queisser's limit. Defects, reflection and transport are left out.

| Thickness (nm) | J (mA/cm²) | Share of the light above the gap (%) | V (V) | Fill factor | Efficiency (%) |
| --- | --- | --- | --- | --- | --- |
| 50 | 23.27 | 70 | 1.121 | 0.892 | 23.3 |
| 100 | 27.83 | 84 | 1.125 | 0.892 | 27.9 |
| 200 | 30.41 | 92 | 1.128 | 0.893 | 30.6 |
| 500 | 32.38 | 97 | 1.129 | 0.893 | 32.6 |
| 1000 | 33.04 | 99 | 1.130 | 0.893 | 33.3 |
| 2000 | 33.19 | 100 | 1.130 | 0.893 | 33.5 |
| 5000 | 33.20 | 100 | 1.130 | 0.893 | 33.5 |

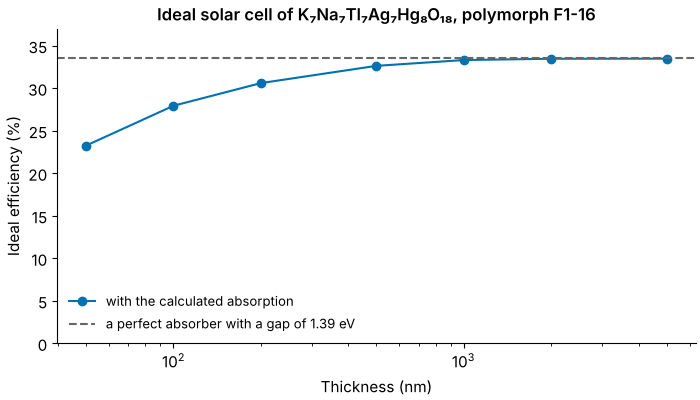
An ideal solar cell's efficiency against the film's thickness, with two passes of the light and a perfect absorber's dark current.

#### Error bars

Each value was found again from the coarser mesh's spectrum, and with the gap raised by its own error bar. Its error bar is the root of the sum of the two changes' squares. That covers the sampling of the Brillouin zone alone. The last column has each value with r²SCAN+rVV10's own gap, and so shows how much it hangs on the functional. Neither covers excitons, local fields or the lattice's motion.

|  | Finer mesh | Coarser mesh | Gap raised by its error bar | ± | With no shift |
| --- | --- | --- | --- | --- | --- |
| Mean electronic permittivity after the shift | 7.395 | 7.167 | 7.353 | 0.232 | 8.168 |
| Least principal permittivity | 6.903 | 6.717 | 6.868 | 0.190 | 7.556 |
| Greatest principal permittivity | 7.654 | 7.928 | 7.608 | 0.278 | 8.498 |
| Mean index at 1064 nm | 2.9771 | 2.8956 | 2.9578 | 0.0838 | – |
| Birefringence at 1064 nm without local fields | 0.2492 | 0.3634 | 0.2407 | 0.1146 | – |
| Energy at which absorption first reaches 1 per µm (eV) | 1.395 | 1.478 | 1.415 | 0.085 | 1.046 |
| Absorption 0.5 eV above the least direct gap (1/µm) | 15.44 | 15.57 | 15.62 | 0.23 | 12.34 |
| Absorption 1 eV above the least direct gap (1/µm) | 25.58 | 22.04 | 25.85 | 3.55 | 21.51 |
| Ideal solar efficiency of a 500 nm film (%) | 32.63 | 30.54 | 32.42 | 2.10 | 30.88 |
| Ideal solar efficiency of a 2 µm film (%) | 33.46 | 32.10 | 33.22 | 1.38 | 31.73 |
| Solar limit of a perfect absorber with the same gap (%) | 33.49 | 33.49 | 33.23 | 0.26 | 31.77 |
| Reflectance at 589 nm (%) | 27.47 | 27.28 | 27.70 | 0.30 | 29.66 |

The error bar of HSE06's gaps is the 0.0225 eV between its two meshes, and covers the mesh alone.

#### Limits

The shift rests on HSE06. Another hybrid can give another gap, which the error bars don't cover.

The exciton's radius is too small for the hydrogen model, so its binding is only a rough size.

Local fields differ between the axes, so they can change the birefringence by far more than its error bar here. A self-consistent response to a field includes them, and this spectrum doesn't.

Gaussians at a few k-points give the absorption just above the edge as separate bumps, and what they spill under the least direct gap is cut from ε₂ but kept in ε₁. So the onset and any thin film's efficiency are rough.





Further known sources of error: the mesh of k-points or wave vectors; the limited number of empty bands.

## Carrier masses of K7Na7Tl7Ag7Hg8O18 (F1-16)

The bands are VASP's, in r²SCAN, with a Hubbard U where the polymorph has one.

The values are those of state F1-16, which stands for the polymorph.

### The bands

The cell, in Å, is the one relaxed in r²SCAN+rVV10, with 54 atoms. Tensors below are in its Cartesian frame, directions in square brackets are the nearest short multiples of its vectors, within 8°, and k-points are fractions of its reciprocal vectors.

```
    9.1058    -0.0360    -0.0126
    1.3566    10.8447    -0.0086
    1.1847     3.4226    10.3043
```

The density was found in r²SCAN without spin–orbit coupling, in VASP, with plane waves to 500 eV on a 3×3×3 mesh. rVV10, which serves the forces, is left out.

VASP printed these iterations, with the energy, its change and the residuals:

```
       N       E                     dE             d eps       ncg     rms          rms(c)
DAV:   1    -0.113661368509E+04   -0.11366E+04   -0.12535E+01 13552   0.182E+01    0.443E+00
DAV:   2    -0.113639425498E+04    0.21943E+00   -0.14066E+00 17392   0.811E+00    0.223E+00
DAV:   3    -0.113639208062E+04    0.21744E-02   -0.29544E-01 17648   0.245E+00    0.129E+00
DAV:   4    -0.113638989612E+04    0.21845E-02   -0.48898E-02 15784   0.145E+00    0.619E-01
DAV:   5    -0.113638804428E+04    0.18518E-02   -0.83750E-03 16168   0.521E-01    0.188E-01
DAV:   6    -0.113638806496E+04   -0.20682E-04   -0.19655E-03 13992   0.201E-01    0.156E-01
DAV:   7    -0.113638799010E+04    0.74859E-04   -0.13484E-04  6600   0.807E-02    0.781E-02
DAV:   8    -0.113638789408E+04    0.96022E-04   -0.13606E-04  6384   0.602E-02    0.118E-02
DAV:   9    -0.113638788461E+04    0.94629E-05   -0.70827E-05  6088   0.625E-02
   1 F= -.11363879E+04 E0= -.11363879E+04  d E =-.155727E-84
```

Transport needs the bands' slopes within a few kT of each edge, which a uniform mesh smooths over where a valley is narrow. So the levels were found on a 6×4×4 mesh, and its spacing was then halved, up to three times, wherever a band bends sharply near an edge. That gave 123 distinct k-points, 52 of them on the uniform mesh. 10 valence and 8 conduction bands come within 1.2 eV of the edges, and BoltzTraP2 fitted each by a Fourier series that reaches 100 Å in real space. The density, the levels and the fit took 15606 s on 16 CPUs (AMD EPYC).

These are the levels in eV that VASP returned at those k-points, beginning with the nearest to either edge. V1 is the highest valence level and C1 the lowest conduction level.

| k | V3 | V2 | V1 | C1 | C2 | C3 |
| --- | --- | --- | --- | --- | --- | --- |
| (0.5, 0.5, 0) | 2.7063 | 2.9599 | 3.3454 | 4.3841 | 4.5596 | 4.9368 |
| (0.25, 0.5, 0) | 2.7163 | 2.9506 | 3.2575 | 4.3416 | 4.6298 | 4.8754 |
| (0.5, 0.5, 0.125) | 2.7199 | 2.9755 | 3.3423 | 4.3992 | 4.5815 | 4.9230 |
| (0.5, 0.5, 0.25) | 2.7521 | 3.0049 | 3.3364 | 4.4386 | 4.6369 | 4.9031 |
| (0.25, 0.375, 0) | 2.7738 | 2.9688 | 3.2503 | 4.3488 | 4.6558 | 4.8514 |
| (0.5, 0.5, 0.5) | 2.8138 | 3.0158 | 3.3350 | 4.5051 | 4.7094 | 4.9221 |
| (0.417, 0.5, 0.125) | 2.7407 | 2.9841 | 3.3345 | 4.3757 | 4.5766 | 4.9338 |
| (0.5, 0.5, 0.375) | 2.7919 | 3.0178 | 3.3342 | 4.4836 | 4.6916 | 4.9051 |
| (0.417, 0.5, 0) | 2.7045 | 2.9596 | 3.3341 | 4.3725 | 4.5696 | 4.9286 |
| (0.333, −0.375, 0.125) | 2.7250 | 2.9698 | 3.2643 | 4.3509 | 4.6235 | 4.9520 |
| (0.333, 0.5, 0.125) | 2.7555 | 2.9881 | 3.3068 | 4.3510 | 4.5889 | 4.9301 |
| (0.333, 0.5, 0) | 2.7040 | 2.9571 | 3.3025 | 4.3513 | 4.5957 | 4.9058 |
| (0.167, 0.5, 0) | 2.7418 | 2.9412 | 3.2099 | 4.3525 | 4.6622 | 4.8442 |
| (0.417, 0.5, 0.25) | 2.7796 | 3.0194 | 3.3290 | 4.4102 | 4.6218 | 4.9202 |
| (0.417, 0.5, −0.125) | 2.6917 | 2.9701 | 3.3281 | 4.4011 | 4.6048 | 4.9021 |
| (0, 0.5, 0.5) | 2.8885 | 2.9645 | 3.2392 | 4.3572 | 4.7269 | 4.8590 |
| (0.167, −0.25, −0.125) | 2.8396 | 3.0035 | 3.1340 | 4.3580 | 4.7002 | 4.8712 |
| (0.333, −0.375, 0) | 2.6937 | 2.9651 | 3.2554 | 4.3588 | 4.6147 | 4.9505 |
| (0.167, 0.375, 0) | 2.7895 | 2.9553 | 3.1999 | 4.3592 | 4.6924 | 4.8206 |
| (0.333, 0.375, 0) | 2.7641 | 2.9741 | 3.2918 | 4.3600 | 4.6193 | 4.8813 |
| (0.25, 0.375, 0.125) | 2.8159 | 3.0267 | 3.2543 | 4.3621 | 4.6273 | 4.8918 |
| (0.25, 0.25, 0) | 2.8281 | 3.0123 | 3.2102 | 4.3626 | 4.6785 | 4.8759 |
| (0.417, 0.5, −0.25) | 2.7150 | 3.0024 | 3.3214 | 4.4496 | 4.6644 | 4.8825 |
| (0.167, −0.375, −0.25) | 2.8142 | 3.0050 | 3.1892 | 4.3643 | 4.7466 | 4.8532 |
| (0.417, 0.5, −0.375) | 2.7632 | 3.0249 | 3.3198 | 4.4935 | 4.7048 | 4.8976 |
| (0.167, −0.25, −0.25) | 2.8508 | 3.0126 | 3.1641 | 4.3647 | 4.7139 | 4.9060 |
| (0.083, −0.375, −0.25) | 2.8561 | 2.9787 | 3.1808 | 4.3649 | 4.7515 | 4.8277 |
| (0.25, −0.25, −0.125) | 2.8122 | 3.0181 | 3.1491 | 4.3654 | 4.6777 | 4.9316 |
| (0.083, −0.375, −0.375) | 2.8691 | 2.9851 | 3.2123 | 4.3659 | 4.7245 | 4.8818 |
| (0.417, 0.375, 0.25) | 2.8164 | 3.0387 | 3.3182 | 4.4465 | 4.6368 | 4.9077 |
| (0.417, 0.375, 0.125) | 2.7872 | 3.0129 | 3.3175 | 4.4032 | 4.5919 | 4.9161 |
| (0.167, 0.25, 0) | 2.8367 | 3.0002 | 3.1662 | 4.3673 | 4.7236 | 4.8423 |
| (0.25, 0.5, −0.125) | 2.6858 | 2.9637 | 3.2493 | 4.3676 | 4.6801 | 4.8341 |
| (0.417, −0.375, 0.125) | 2.7184 | 2.9686 | 3.2920 | 4.3687 | 4.6174 | 4.9371 |
| (0.5, 0.375, 0.25) | 2.7887 | 3.0256 | 3.3153 | 4.4610 | 4.6615 | 4.9123 |
| (0, 0.5, 0.375) | 2.8768 | 2.9593 | 3.2275 | 4.3693 | 4.7297 | 4.8436 |
| (0.5, 0.375, 0.125) | 2.7583 | 3.0011 | 3.3136 | 4.4217 | 4.6019 | 4.9233 |
| (0.417, 0.375, 0) | 2.7528 | 2.9726 | 3.3131 | 4.3829 | 4.5945 | 4.9060 |
| (0.167, −0.125, −0.125) | 2.8630 | 3.0131 | 3.1343 | 4.3715 | 4.6625 | 4.8699 |
| (0.167, 0.375, 0.125) | 2.8321 | 3.0077 | 3.2056 | 4.3717 | 4.6617 | 4.8545 |
| (0.5, 0.375, 0) | 2.7324 | 2.9695 | 3.3116 | 4.3934 | 4.5874 | 4.9285 |
| (0.167, −0.25, 0) | 2.8140 | 2.9774 | 3.1286 | 4.3731 | 4.6647 | 4.9030 |
| (0.083, 0.5, −0.375) | 2.8547 | 2.9779 | 3.2222 | 4.3734 | 4.7127 | 4.8721 |
| (0.083, 0.5, 0.5) | 2.8738 | 2.9843 | 3.2395 | 4.3756 | 4.7047 | 4.8917 |
| (0.25, 0.375, −0.125) | 2.7139 | 2.9528 | 3.2445 | 4.3767 | 4.7129 | 4.8075 |
| (0.5, 0.375, −0.125) | 2.7197 | 2.9624 | 3.3077 | 4.3897 | 4.6224 | 4.9067 |
| (0.083, −0.25, −0.25) | 2.8675 | 2.9989 | 3.1576 | 4.3769 | 4.7000 | 4.8757 |
| (0.25, −0.125, −0.125) | 2.8637 | 3.0289 | 3.1276 | 4.3777 | 4.6512 | 4.9020 |
| (0.167, 0.125, 0) | 2.8628 | 3.0290 | 3.1513 | 4.3782 | 4.6813 | 4.8936 |
| (0.417, 0.375, −0.125) | 2.7170 | 2.9578 | 3.3061 | 4.3950 | 4.6411 | 4.8737 |
| (0.5, 0.375, −0.375) | 2.7885 | 2.9996 | 3.3052 | 4.4621 | 4.7232 | 4.8880 |
| (0, 0.375, 0.375) | 2.8827 | 2.9788 | 3.2098 | 4.3793 | 4.7088 | 4.8769 |
| (0.417, −0.375, 0) | 2.7061 | 2.9675 | 3.2904 | 4.3806 | 4.5954 | 4.9508 |
| (0.5, 0.375, −0.25) | 2.7419 | 2.9811 | 3.3038 | 4.4166 | 4.6799 | 4.8846 |
| (0.333, 0.5, 0.25) | 2.7962 | 3.0331 | 3.3035 | 4.3859 | 4.6210 | 4.9288 |
| (0.333, 0.25, 0) | 2.8254 | 3.0109 | 3.2379 | 4.3815 | 4.6443 | 4.8900 |
| (0.333, −0.25, 0) | 2.7719 | 2.9907 | 3.1762 | 4.3817 | 4.6233 | 4.9631 |
| (0.25, −0.25, −0.25) | 2.8326 | 3.0316 | 3.1724 | 4.3824 | 4.7124 | 4.9387 |
| (0.417, 0.375, −0.375) | 2.7539 | 3.0020 | 3.3010 | 4.4910 | 4.7286 | 4.8618 |
| (0.167, −0.375, −0.375) | 2.8433 | 3.0113 | 3.2171 | 4.3835 | 4.7181 | 4.9302 |
| (0.417, 0.375, −0.25) | 2.7125 | 2.9766 | 3.3003 | 4.4379 | 4.6995 | 4.8501 |
| (0.333, 0.5, −0.125) | 2.6714 | 2.9675 | 3.2945 | 4.3845 | 4.6405 | 4.8701 |
| (0.333, 0.375, −0.125) | 2.7106 | 2.9558 | 3.2842 | 4.3850 | 4.6738 | 4.8400 |
| (0.25, 0.25, 0.125) | 2.8545 | 3.0677 | 3.2177 | 4.3860 | 4.6559 | 4.9141 |
| (0.167, 0.5, −0.25) | 2.7637 | 2.9885 | 3.2114 | 4.3865 | 4.7338 | 4.8103 |
| (0.167, 0.25, 0.125) | 2.8608 | 3.0608 | 3.1705 | 4.3872 | 4.6885 | 4.8839 |
| (0, 0.375, 0.5) | 2.8657 | 2.9775 | 3.2121 | 4.3874 | 4.7106 | 4.8988 |
| (0.083, −0.375, 0.5) | 2.8590 | 2.9840 | 3.2226 | 4.3876 | 4.7202 | 4.8799 |
| (0.167, 0.5, 0.25) | 2.8281 | 2.9963 | 3.2404 | 4.3884 | 4.6587 | 4.8831 |
| (0.083, 0.25, 0) | 2.8534 | 2.9757 | 3.1256 | 4.3884 | 4.7491 | 4.8148 |
| (0, 0.5, 0.25) | 2.8431 | 2.9477 | 3.1982 | 4.3890 | 4.7243 | 4.8296 |
| (0.167, 0, 0) | 2.8759 | 3.0206 | 3.1433 | 4.3909 | 4.6381 | 4.8864 |
| (0.083, 0.125, 0) | 2.8742 | 3.0014 | 3.1259 | 4.3910 | 4.7272 | 4.8558 |
| (0.167, −0.125, −0.25) | 2.8496 | 3.0138 | 3.1441 | 4.3916 | 4.6719 | 4.9239 |
| (0, 0.5, 0) | 2.7721 | 2.9295 | 3.1590 | 4.3929 | 4.6811 | 4.8265 |
| (0.333, −0.25, 0.25) | 2.7889 | 2.9877 | 3.1996 | 4.3946 | 4.7091 | 4.9278 |
| (0.333, 0.5, 0.5) | 2.8023 | 3.0549 | 3.2896 | 4.4838 | 4.6950 | 4.9439 |
| (0.167, 0.25, −0.125) | 2.7863 | 2.9584 | 3.1621 | 4.3957 | 4.7435 | 4.8250 |
| (0.25, −0.125, −0.25) | 2.8601 | 3.0231 | 3.1457 | 4.3965 | 4.6788 | 4.9331 |
| (0.333, 0.5, −0.25) | 2.6928 | 3.0059 | 3.2876 | 4.4363 | 4.6960 | 4.8552 |
| (0.083, 0, 0) | 2.8809 | 2.9953 | 3.1361 | 4.3973 | 4.6853 | 4.8618 |
| (0.167, 0.125, −0.125) | 2.8291 | 2.9927 | 3.1363 | 4.3987 | 4.6914 | 4.8713 |
| (0.167, −0.25, −0.375) | 2.8501 | 3.0091 | 3.1844 | 4.3993 | 4.7059 | 4.9526 |
| (0.083, −0.25, −0.375) | 2.8502 | 3.0021 | 3.1714 | 4.4008 | 4.6967 | 4.9381 |
| (0, 0, 0) | 2.8905 | 2.9789 | 3.1306 | 4.4021 | 4.7223 | 4.8462 |
| (0, 0.125, 0) | 2.8851 | 2.9784 | 3.1127 | 4.4043 | 4.7155 | 4.8432 |
| (0, 0.25, 0) | 2.8578 | 2.9582 | 3.1076 | 4.4049 | 4.7127 | 4.8307 |
| (0, 0.125, 0.125) | 2.8907 | 2.9931 | 3.1275 | 4.4115 | 4.6912 | 4.8450 |
| (0, 0.25, 0.25) | 2.8829 | 3.0017 | 3.1516 | 4.4119 | 4.6758 | 4.8720 |
| (0.083, 0.125, 0.125) | 2.8859 | 3.0255 | 3.1338 | 4.4146 | 4.6974 | 4.8654 |
| (0.5, 0.25, −0.25) | 2.7775 | 2.9669 | 3.2300 | 4.4153 | 4.7247 | 4.8823 |
| (0.167, 0.5, 0.5) | 2.8428 | 3.0259 | 3.2425 | 4.4176 | 4.6833 | 4.9055 |
| (0.333, −0.25, −0.25) | 2.8165 | 3.0437 | 3.1920 | 4.4188 | 4.7097 | 4.9358 |
| (0.083, 0.25, −0.125) | 2.8026 | 2.9450 | 3.1270 | 4.4188 | 4.7297 | 4.8423 |
| (0.083, 0.125, −0.125) | 2.8434 | 2.9723 | 3.1091 | 4.4211 | 4.7190 | 4.8474 |
| (0.5, 0.25, 0) | 2.7973 | 2.9932 | 3.2309 | 4.4231 | 4.6138 | 4.9077 |
| (0.333, 0.25, 0.25) | 2.8678 | 3.0617 | 3.2561 | 4.4619 | 4.6568 | 4.9138 |
| (0.333, 0, 0) | 2.9032 | 3.0447 | 3.1115 | 4.4284 | 4.5982 | 4.8819 |
| (0, 0, 0.125) | 2.8829 | 2.9792 | 3.1166 | 4.4301 | 4.7007 | 4.8411 |
| (0.5, 0.25, 0.25) | 2.8416 | 3.0314 | 3.2539 | 4.4737 | 4.7105 | 4.8894 |
| (0.5, 0.25, 0.5) | 2.8593 | 2.9858 | 3.2526 | 4.4799 | 4.7631 | 4.9358 |
| (0.333, 0, −0.25) | 2.8726 | 3.0076 | 3.1276 | 4.4344 | 4.6743 | 4.9081 |
| (0.167, 0, −0.25) | 2.8225 | 3.0060 | 3.1214 | 4.4349 | 4.6588 | 4.9004 |
| (0.083, 0, 0.125) | 2.8815 | 3.0012 | 3.1198 | 4.4381 | 4.6725 | 4.8545 |
| (0.333, 0.25, −0.25) | 2.7412 | 2.9668 | 3.2248 | 4.4420 | 4.7242 | 4.8540 |
| (0.333, 0.25, 0.5) | 2.7973 | 3.0182 | 3.2384 | 4.5388 | 4.7052 | 4.9287 |
| (0.167, −0.25, 0.5) | 2.8302 | 3.0046 | 3.1854 | 4.4466 | 4.7109 | 4.9277 |
| (0.167, 0.25, 0.25) | 2.8653 | 3.0862 | 3.1705 | 4.4486 | 4.6615 | 4.9126 |
| (0.333, −0.25, 0.5) | 2.8582 | 3.0180 | 3.2126 | 4.4489 | 4.7551 | 4.9477 |
| (0.167, −0.25, 0.25) | 2.7751 | 2.9784 | 3.1648 | 4.4490 | 4.6821 | 4.9062 |
| (0.5, 0, 0.25) | 2.9343 | 2.9724 | 3.1226 | 4.4559 | 4.7218 | 4.8712 |
| (0.167, 0.25, −0.25) | 2.7440 | 2.9656 | 3.1588 | 4.4606 | 4.7128 | 4.8574 |
| (0, 0.25, 0.5) | 2.8268 | 2.9932 | 3.1480 | 4.4618 | 4.6919 | 4.9544 |
| (0.333, 0, 0.25) | 2.9013 | 3.0148 | 3.1304 | 4.4644 | 4.6807 | 4.8887 |
| (0.5, 0, 0.5) | 2.9098 | 2.9640 | 3.1436 | 4.4692 | 4.7582 | 4.9555 |
| (0.5, 0, 0) | 2.9178 | 3.0252 | 3.0944 | 4.4807 | 4.5824 | 4.9072 |
| (0, 0.25, −0.25) | 2.7786 | 2.9540 | 3.1267 | 4.4886 | 4.6692 | 4.9208 |
| (0.333, 0, 0.5) | 2.8389 | 3.0089 | 3.1391 | 4.4984 | 4.7193 | 4.9524 |
| (0, 0, 0.25) | 2.8494 | 2.9860 | 3.0888 | 4.5031 | 4.6674 | 4.8586 |
| (0.167, 0, 0.25) | 2.8500 | 3.0354 | 3.1097 | 4.5095 | 4.6380 | 4.8855 |
| (0.167, 0.25, 0.5) | 2.7958 | 3.0377 | 3.1577 | 4.5504 | 4.6574 | 4.9150 |
| (0.167, 0, 0.5) | 2.7653 | 3.0337 | 3.0955 | 4.5652 | 4.6742 | 4.8720 |
| (0, 0, 0.5) | 2.7742 | 3.0030 | 3.0633 | 4.6359 | 4.6384 | 4.8390 |

BoltzTraP2 returned 3.3451 eV for the valence band's top and 4.3393 eV for the conduction band's bottom. Their difference is a gap of 0.994 eV, against 1.070 eV in the run that relaxed the cell, which had rVV10 and other settings. A semilocal gap is too narrow, and a hybrid functional widens it by mixing in exact exchange. In separate runs in our DFT code, the dielectric-dependent hybrid of r²SCAN made this state's gap 0.588 eV wider than r²SCAN did, so for transport the two sides were moved that much further apart. That matters only for carriers that heat excites across it, and leaves the masses as they are.

A series can swing between its points, so 36 further k-points beside the edges were calculated and kept out of the fit:

| k | V1 calculated | V1 fitted | C1 calculated | C1 fitted |
| --- | --- | --- | --- | --- |
| (−0.007, −0.493, 0.482) | 3.2387 | 3.2387 | 4.3578 | 4.3579 |
| (0.019, 0.461, 0.487) | 3.2361 | 3.2361 | 4.3624 | 4.3626 |
| (−0.047, 0.476, −0.452) | 3.2390 | 3.2388 | 4.3683 | 4.3683 |
| (0.038, 0.398, −0.412) | 3.2075 | 3.2072 | 4.3991 | 4.4003 |
| (0.159, 0.257, −0.018) | 3.1635 | 3.1633 | 4.3695 | 4.3694 |
| (0.185, 0.211, −0.013) | 3.1667 | 3.1671 | 4.3682 | 4.3681 |
| (0.12, 0.226, 0.048) | 3.1390 | 3.1408 | 4.3804 | 4.3802 |
| (0.205, 0.148, 0.088) | 3.1710 | 3.1684 | 4.3912 | 4.3932 |
| (0.159, −0.493, −0.018) | 3.2041 | 3.2040 | 4.3548 | 4.3547 |
| (0.185, 0.461, −0.013) | 3.2214 | 3.2216 | 4.3504 | 4.3499 |
| (0.12, 0.476, 0.048) | 3.1912 | 3.1914 | 4.3677 | 4.3688 |
| (0.205, 0.398, 0.088) | 3.2312 | 3.2311 | 4.3545 | 4.3554 |
| (0.159, −0.243, −0.268) | 3.1665 | 3.1664 | 4.3686 | 4.3685 |
| (0.185, −0.289, −0.263) | 3.1762 | 3.1762 | 4.3663 | 4.3665 |
| (0.12, −0.274, −0.202) | 3.1511 | 3.1514 | 4.3620 | 4.3621 |
| (0.205, −0.352, −0.162) | 3.1782 | 3.1771 | 4.3591 | 4.3587 |
| (0.326, −0.493, −0.018) | 3.2968 | 3.2967 | 4.3527 | 4.3527 |
| (0.352, 0.461, −0.013) | 3.3131 | 3.3129 | 4.3587 | 4.3586 |
| (0.286, 0.476, 0.048) | 3.2835 | 3.2835 | 4.3409 | 4.3411 |
| (0.371, 0.398, 0.088) | 3.3145 | 3.3145 | 4.3736 | 4.3735 |
| (0.326, −0.493, 0.232) | 3.3009 | 3.3007 | 4.3763 | 4.3763 |
| (0.352, 0.461, 0.237) | 3.3127 | 3.3128 | 4.3959 | 4.3952 |
| (0.286, 0.476, 0.298) | 3.2829 | 3.2847 | 4.4064 | 4.4071 |
| (0.371, 0.398, 0.338) | 3.3093 | 3.3107 | 4.4674 | 4.4680 |
| (0.493, −0.493, −0.018) | 3.3450 | 3.3450 | 4.3847 | 4.3847 |
| (−0.481, 0.461, −0.013) | 3.3403 | 3.3403 | 4.3832 | 4.3833 |
| (0.453, 0.476, 0.048) | 3.3423 | 3.3422 | 4.3813 | 4.3812 |
| (−0.462, 0.398, 0.088) | 3.3150 | 3.3150 | 4.4070 | 4.4070 |
| (0.493, −0.493, 0.232) | 3.3370 | 3.3370 | 4.4286 | 4.4285 |
| (−0.481, 0.461, 0.237) | 3.3333 | 3.3333 | 4.4451 | 4.4451 |
| (0.453, 0.476, 0.298) | 3.3343 | 3.3341 | 4.4479 | 4.4483 |
| (−0.462, 0.398, 0.338) | 3.3151 | 3.3155 | 4.4841 | 4.4840 |
| (0.493, −0.493, 0.482) | 3.3347 | 3.3347 | 4.5040 | 4.5040 |
| (−0.481, 0.461, 0.487) | 3.3314 | 3.3314 | 4.5030 | 4.5029 |
| (0.453, 0.476, −0.452) | 3.3298 | 3.3296 | 4.5054 | 4.5049 |
| (−0.462, 0.398, −0.412) | 3.3105 | 3.3107 | 4.4649 | 4.4661 |

Over all the bands, weighted by how near each level is to its edge, the root mean square miss is 0.7 meV. The series overshoots the calculated edges by 2 meV at most.

### Valleys and band edges

A valley is a minimum of a band's distance from the gap. Minima with a barrier of under 15 meV between them count as one valley, which is placed at a point of symmetry if it holds one, and its depth is that of its lowest point. These lie within 0.3 eV of their edge. Copies are those that symmetry makes, less any that are joined in that way, and more copies or bands hold more carriers at the same energy.

| Carriers | k | Depth (eV) | Copies | Bands |
| --- | --- | --- | --- | --- |
| holes | (0.5, 0.5, 0) | 0.000 | 1 | 1 |
| holes | (−0.208, −0.25, −0.25) | 0.252 | 2 | 1 |
| electrons | (−0.271, 0.472, −0.056) | 0.000 | 2 | 1 |
| electrons | (0.5, 0.5, 0) | 0.220 | 1 | 1 |
| electrons | (0.5, 0, 0) | 0.243 | 1 | 1 |

The highest valence band is 0.28 eV wide among the calculated points, and the lowest conduction band 0.29 eV.

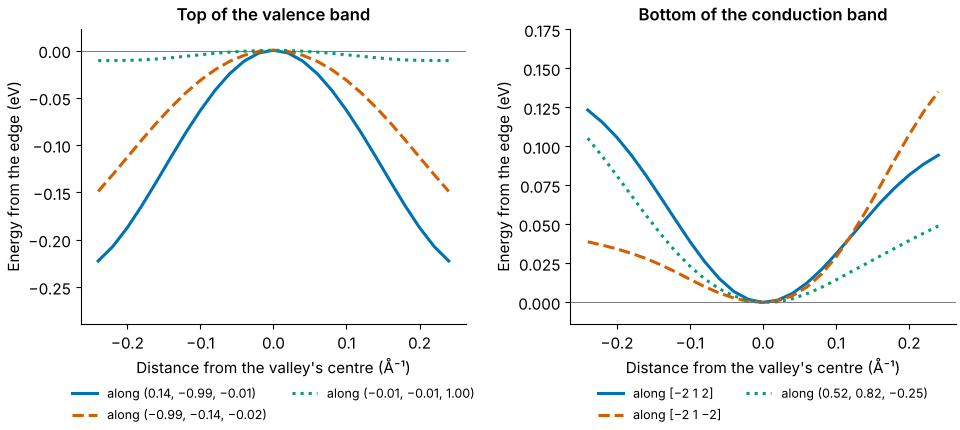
The interpolated bands of K7Na7Tl7Ag7Hg8O18 (F1-16) near each edge, in r²SCAN, along the three principal axes of that side's conductivity. Thick lines are the band at the edge, and thin ones any of the next three that come into view. The two panels have their own scales.

The band at the holes' edge, in eV from that edge, through k = (0.5, 0.5, 0):

| Distance (Å⁻¹) | Along (0.14, −0.99, −0.01) | Along (−0.99, −0.14, −0.02) | Along (−0.01, −0.01, 1.00) |
| --- | --- | --- | --- |
| −0.24 | −0.2224 | −0.1489 | −0.0106 |
| −0.22 | −0.2071 | −0.1311 | −0.0106 |
| −0.20 | −0.1871 | −0.1127 | −0.0104 |
| −0.18 | −0.1637 | −0.0942 | −0.0099 |
| −0.16 | −0.1383 | −0.0764 | −0.0089 |
| −0.14 | −0.1122 | −0.0598 | −0.0076 |
| −0.12 | −0.0868 | −0.0447 | −0.0060 |
| −0.10 | −0.0632 | −0.0314 | −0.0045 |
| −0.08 | −0.0421 | −0.0203 | −0.0030 |
| −0.06 | −0.0245 | −0.0114 | −0.0017 |
| −0.04 | −0.0111 | −0.0050 | −0.0007 |
| −0.02 | −0.0026 | −0.0010 | 0.0000 |
| 0.00 | 0.0003 | 0.0003 | 0.0003 |
| 0.02 | −0.0026 | −0.0010 | 0.0000 |
| 0.04 | −0.0111 | −0.0050 | −0.0007 |
| 0.06 | −0.0245 | −0.0114 | −0.0017 |
| 0.08 | −0.0421 | −0.0203 | −0.0030 |
| 0.10 | −0.0632 | −0.0314 | −0.0045 |
| 0.12 | −0.0868 | −0.0447 | −0.0060 |
| 0.14 | −0.1122 | −0.0598 | −0.0076 |
| 0.16 | −0.1383 | −0.0764 | −0.0089 |
| 0.18 | −0.1637 | −0.0942 | −0.0099 |
| 0.20 | −0.1871 | −0.1127 | −0.0104 |
| 0.22 | −0.2071 | −0.1311 | −0.0106 |
| 0.24 | −0.2224 | −0.1489 | −0.0106 |

Its rise is its mean move away from the gap at ±0.04 Å⁻¹, and a parabola has m/mₑ = 3.81 eV Å² × k² over that rise. These masses are the fitted series' at this one point, and the next section's average over all the warm carriers.

| Along | Rise (meV) | Mass (mₑ) |
| --- | --- | --- |
| (0.14, −0.99, −0.01) | 11.40 | 0.53 |
| (−0.99, −0.14, −0.02) | 5.30 | 1.2 |
| (−0.01, −0.01, 1.00) | 1.00 | 6.1 |

The band at the electrons' edge, in eV from that edge, through k = (−0.271, 0.472, −0.056):

| Distance (Å⁻¹) | Along [−2 1 2] | Along [−2 1 −2] | Along (0.52, 0.82, −0.25) |
| --- | --- | --- | --- |
| −0.24 | 0.1233 | 0.0388 | 0.1052 |
| −0.22 | 0.1154 | 0.0366 | 0.0935 |
| −0.20 | 0.1057 | 0.0342 | 0.0811 |
| −0.18 | 0.0942 | 0.0313 | 0.0683 |
| −0.16 | 0.0812 | 0.0280 | 0.0557 |
| −0.14 | 0.0672 | 0.0240 | 0.0437 |
| −0.12 | 0.0529 | 0.0195 | 0.0327 |
| −0.10 | 0.0389 | 0.0147 | 0.0231 |
| −0.08 | 0.0261 | 0.0100 | 0.0150 |
| −0.06 | 0.0152 | 0.0059 | 0.0086 |
| −0.04 | 0.0069 | 0.0027 | 0.0040 |
| −0.02 | 0.0018 | 0.0006 | 0.0011 |
| 0.00 | −0.0001 | −0.0001 | −0.0001 |
| 0.02 | 0.0013 | 0.0009 | 0.0003 |
| 0.04 | 0.0056 | 0.0041 | 0.0022 |
| 0.06 | 0.0123 | 0.0097 | 0.0054 |
| 0.08 | 0.0209 | 0.0180 | 0.0095 |
| 0.10 | 0.0310 | 0.0290 | 0.0143 |
| 0.12 | 0.0419 | 0.0424 | 0.0194 |
| 0.14 | 0.0529 | 0.0577 | 0.0244 |
| 0.16 | 0.0636 | 0.0742 | 0.0295 |
| 0.18 | 0.0732 | 0.0911 | 0.0345 |
| 0.20 | 0.0816 | 0.1074 | 0.0395 |
| 0.22 | 0.0886 | 0.1223 | 0.0443 |
| 0.24 | 0.0943 | 0.1350 | 0.0489 |

Its rises and masses are found in the same way.

| Along | Rise (meV) | Mass (mₑ) |
| --- | --- | --- |
| [−2 1 2] | 6.35 | 0.96 |
| [−2 1 −2] | 3.50 | 1.7 |
| (0.52, 0.82, −0.25) | 3.20 | 1.9 |

### Effective masses

The mass that counts for conduction averages over every valley and band that the carriers occupy. With one time τ between collisions, σ = ne²τ/m, so the calculated σ/τ and n give the tensor 1/m without any knowledge of τ.

For holes at 300 K, BoltzTraP2 returned these densities and conductivities, with σ/τ in 10¹⁶ S/(m s):

| Fermi level into the band (eV) | Holes per cm³ | xx | xy | xz | yy | yz | zz |
| --- | --- | --- | --- | --- | --- | --- | --- |
| −0.230 | 1.15×10¹⁶ | 0.0218 | −0.0024 | 0.0003 | 0.0385 | 0.0004 | 0.0008 |
| −0.210 | 2.50×10¹⁶ | 0.0473 | −0.0052 | 0.0006 | 0.0835 | 0.0009 | 0.0018 |
| −0.190 | 5.41×10¹⁶ | 0.1025 | −0.0113 | 0.0012 | 0.1809 | 0.0020 | 0.0038 |
| −0.170 | 1.17×10¹⁷ | 0.2221 | −0.0246 | 0.0027 | 0.3921 | 0.0044 | 0.0083 |
| −0.150 | 2.54×10¹⁷ | 0.4811 | −0.0532 | 0.0058 | 0.8494 | 0.0094 | 0.0179 |
| −0.130 | 5.50×10¹⁷ | 1.0412 | −0.1151 | 0.0125 | 1.8383 | 0.0204 | 0.0388 |
| −0.110 | 1.19×10¹⁸ | 2.2494 | −0.2483 | 0.0269 | 3.9720 | 0.0440 | 0.0837 |
| −0.090 | 2.56×10¹⁸ | 4.8411 | −0.5329 | 0.0576 | 8.5504 | 0.0941 | 0.1801 |
| −0.070 | 5.48×10¹⁸ | 10.3347 | −1.1309 | 0.1215 | 18.2625 | 0.1984 | 0.3844 |
| −0.050 | 1.16×10¹⁹ | 21.6980 | −2.3443 | 0.2490 | 38.3856 | 0.4056 | 0.8069 |
| −0.030 | 2.38×10¹⁹ | 44.1022 | −4.6392 | 0.4847 | 78.2168 | 0.7823 | 1.6430 |
| −0.010 | 4.65×10¹⁹ | 84.6481 | −8.4299 | 0.8734 | 150.9750 | 1.3624 | 3.1858 |
| +0.010 | 8.49×10¹⁹ | 148.9290 | −13.3119 | 1.4579 | 268.8430 | 2.0386 | 5.8044 |

Between those rows, the 1.0×10¹⁷ holes per cm³ of a net doping of 10¹⁷ have this σ/τ, in the same unit:

```
    0.1893    -0.0209     0.0023
   -0.0209     0.3342     0.0037
    0.0023     0.0037     0.0070
```

Dividing by ne²/mₑ = 0.2818, also in that unit, gives 1/m in 1/mₑ:

```
    0.672    -0.074     0.008
   -0.074     1.186     0.013
    0.008     0.013     0.025
```

Its principal masses are 0.84 along (−0.14, 0.99, 0.01), 1.5 along (0.99, 0.14, 0.02) and over 30 along (−0.01, −0.01, 1.00). The conductivity mass of grains side by side is their harmonic mean, 1.59 mₑ. The Fermi level lies 0.174 eV from the edge, inside the gap, where one parabolic band of free electrons would hold 2.98×10¹⁶ per cm³. The density-of-states mass is therefore (1.00×10¹⁷/2.98×10¹⁶)^(2/3) = 2.24 mₑ.

With four different tenths of the k-points left out of the fit, though never the two at the edges, the conductivity mass is 1.596, 1.589, 1.593 and 1.587. Its largest change, 0.0065 mₑ, is taken as the error from the sampling.

For electrons at 300 K, BoltzTraP2 returned these densities and conductivities, with σ/τ in 10¹⁶ S/(m s):

| Fermi level into the band (eV) | Electrons per cm³ | xx | xy | xz | yy | yz | zz |
| --- | --- | --- | --- | --- | --- | --- | --- |
| −0.252 | 1.04×10¹⁶ | 0.0126 | −0.0029 | −0.0005 | 0.0107 | 0.0021 | 0.0143 |
| −0.232 | 2.25×10¹⁶ | 0.0272 | −0.0063 | −0.0010 | 0.0233 | 0.0046 | 0.0310 |
| −0.212 | 4.88×10¹⁶ | 0.0590 | −0.0136 | −0.0023 | 0.0504 | 0.0100 | 0.0673 |
| −0.192 | 1.06×10¹⁷ | 0.1279 | −0.0295 | −0.0049 | 0.1092 | 0.0217 | 0.1458 |
| −0.172 | 2.29×10¹⁷ | 0.2772 | −0.0640 | −0.0106 | 0.2367 | 0.0470 | 0.3160 |
| −0.152 | 4.97×10¹⁷ | 0.6005 | −0.1386 | −0.0228 | 0.5128 | 0.1018 | 0.6845 |
| −0.132 | 1.08×10¹⁸ | 1.2997 | −0.3001 | −0.0492 | 1.1103 | 0.2202 | 1.4820 |
| −0.112 | 2.33×10¹⁸ | 2.8083 | −0.6490 | −0.1051 | 2.4006 | 0.4755 | 3.2042 |
| −0.092 | 5.02×10¹⁸ | 6.0459 | −1.3995 | −0.2209 | 5.1746 | 1.0220 | 6.9074 |
| −0.072 | 1.08×10¹⁹ | 12.9155 | −2.9999 | −0.4472 | 11.0837 | 2.1755 | 14.7980 |
| −0.052 | 2.29×10¹⁹ | 27.1506 | −6.3514 | −0.8304 | 23.4308 | 4.5393 | 31.2952 |
| −0.032 | 4.75×10¹⁹ | 55.2874 | −13.1201 | −1.2303 | 48.2592 | 9.1032 | 64.5201 |
| −0.012 | 9.50×10¹⁹ | 106.2410 | −25.9013 | −0.6169 | 94.7815 | 16.9784 | 127.0230 |

Between those rows, the 1.0×10¹⁷ electrons per cm³ of a net doping of 10¹⁷ have this σ/τ, in the same unit:

```
    0.1210    -0.0279    -0.0046
   -0.0279     0.1033     0.0205
   -0.0046     0.0205     0.1379
```

Dividing by ne²/mₑ = 0.2818, also in that unit, gives 1/m in 1/mₑ:

```
    0.429    -0.099    -0.016
   -0.099     0.367     0.073
   -0.016     0.073     0.489
```

Its principal masses are 1.8 along [−2 1 2], 2.2 along [2 −1 2] and 3.6 along (0.52, 0.82, −0.25). The conductivity mass of grains side by side is their harmonic mean, 2.33 mₑ. The Fermi level lies 0.194 eV from the edge, inside the gap, where one parabolic band of free electrons would hold 1.40×10¹⁶ per cm³. The density-of-states mass is therefore (1.00×10¹⁷/1.40×10¹⁶)^(2/3) = 3.71 mₑ.

With four different tenths of the k-points left out of the fit, though never the two at the edges, the conductivity mass is 2.373, 2.340, 2.327 and 2.390. Its largest change, 0.056 mₑ, is taken as the error from the sampling. BoltzTraP2's four fits and sums, for both carriers, took 6 s on 4 CPUs (AMD EPYC).

Hotter carriers reach further from the edge, where a band is no longer a parabola and other valleys begin:

| Carriers | T (K) | Lightest | Middle | Heaviest | Conductivity mass | Density-of-states mass |
| --- | --- | --- | --- | --- | --- | --- |
| holes | 300 | 0.836 | 1.51 | over 30 | 1.59 | 2.24 |
| holes | 600 | 1.16 | 2.33 | over 30 | 2.28 | 2.18 |
| holes | 900 | 1.67 | 3.53 | over 30 | 3.28 | 2.17 |
| electrons | 300 | 1.80 | 2.24 | 3.55 | 2.33 | 3.71 |
| electrons | 600 | 2.71 | 3.00 | 5.88 | 3.44 | 3.46 |
| electrons | 900 | 3.45 | 4.03 | 8.41 | 4.57 | 3.10 |

### The undoped crystal

A band holds carriers as N = 2(m kT/2πħ²)^(3/2) levels at its edge would, with m the density-of-states mass above. Heat then excites nᵢ = √(N_c N_v) exp(−E_g/2kT) of each kind. The gap is 0.994 + 0.588 = 1.582 eV, with the correction from the dielectric-dependent hybrid of r²SCAN, and is kept at its value for atoms at rest. Hybrids differ in how much exact exchange they mix in, and so in the gap. In the calculation of this polymorph's optics, HSE06 widens it by 1.391 − 1.034 = 0.357 eV. That would multiply nᵢ at 300 K by exp((0.588 − 0.357) eV/2kT), which is about 87, and shows how uncertain nᵢ is.

| T (K) | N_c (per cm³) | N_v (per cm³) | E_g/2kT | nᵢ (per cm³) | Fermi level above the valence top (eV) |
| --- | --- | --- | --- | --- | --- |
| 300 | 1.79×10²⁰ | 8.42×10¹⁹ | 30.60 | 6.30×10⁶ | 0.781 |
| 600 | 4.57×10²⁰ | 2.29×10²⁰ | 15.30 | 7.33×10¹³ | 0.773 |
| 900 | 7.12×10²⁰ | 4.16×10²⁰ | 10.20 | 2.02×10¹⁶ | 0.770 |

### The Hall effect

With one kind of carrier alone, a Hall measurement gives n/r in place of the carriers' density n. With one time between collisions, the factor r is 1 for a single parabolic band, and departs from it where bands are warped or where light and heavy carriers conduct together. The sums were taken on a mesh of 55×49×49. For each carrier, S is the sum of v²(−∂f/∂E) along an axis, in 1/mₑ, and A is that of the slopes times the band's curvature in the plane of two axes, in 1/mₑ². For a field along axis 3, r₃ = A₁₂/(S₁S₂), and likewise for the others. None is given where the carriers would have to move along an axis with a mass over 3, since they would hop. A time that changes with energy would raise r. The fit and these sums took 5 s on 16 CPUs (AMD EPYC).

For holes, axes 1, 2 and 3 lie along (0.14, −0.99, −0.01), (−0.99, −0.14, −0.02) and (−0.01, −0.01, 1.00).

| T (K) | Per cm³ | S₁ | S₂ | S₃ | A₂₃ | A₁₃ | A₁₂ | r₃ |
| --- | --- | --- | --- | --- | --- | --- | --- | --- |
| 300 | 10¹⁷ | 1.197 | 0.6615 | 0.02474 | 0.006878 | 0.01938 | 0.8055 | 1.02 |
| 300 | 10¹⁹ | 1.189 | 0.6566 | 0.02454 | 0.006471 | 0.01852 | 0.7942 | 1.02 |
| 300 | 10²⁰ | 1.118 | 0.6089 | 0.02427 | 0.003453 | 0.01329 | 0.6938 | 1.02 |
| 600 | 10¹⁷ | 0.8544 | 0.4323 | 0.03021 | −0.001069 | 0.009677 | 0.4386 | 1.19 |
| 600 | 10¹⁹ | 0.8489 | 0.4286 | 0.03030 | −0.001194 | 0.009525 | 0.4328 | 1.20 |
| 600 | 10²⁰ | 0.7999 | 0.3959 | 0.03117 | −0.002232 | 0.008343 | 0.3819 | 1.21 |
| 900 | 10¹⁷ | 0.5942 | 0.2883 | 0.03319 | −0.001461 | 0.005166 | 0.2538 | 1.50 |
| 900 | 10¹⁹ | 0.5906 | 0.2862 | 0.03324 | −0.001486 | 0.005096 | 0.2509 | 1.50 |
| 900 | 10²⁰ | 0.5577 | 0.2672 | 0.03366 | −0.001660 | 0.004495 | 0.2255 | 1.53 |

For electrons, axes 1, 2 and 3 lie along [−2 1 2], [−2 1 −2] and (0.52, 0.82, −0.25).

| T (K) | Per cm³ | S₁ | S₂ | S₃ | A₂₃ | A₁₃ | A₁₂ | r₃ |
| --- | --- | --- | --- | --- | --- | --- | --- | --- |
| 300 | 10¹⁷ | 0.5563 | 0.4472 | 0.2816 | 0.04178 | 0.1719 | 0.1168 | 0.47 |
| 300 | 10¹⁹ | 0.5524 | 0.4464 | 0.2799 | 0.04061 | 0.1696 | 0.1140 | 0.46 |
| 300 | 10²⁰ | 0.5182 | 0.4391 | 0.2648 | 0.03070 | 0.1490 | 0.08955 | 0.39 |
| 600 | 10¹⁷ | 0.3465 | 0.3465 | 0.1794 | −0.003727 | 0.07194 | −4.943×10⁻⁴ | 0.00 |
| 600 | 10¹⁹ | 0.3447 | 0.3456 | 0.1785 | −0.004111 | 0.07109 | −0.001485 | −0.01 |
| 600 | 10²⁰ | 0.3288 | 0.3376 | 0.1707 | −0.007472 | 0.06366 | −0.01018 | −0.09 |
| 900 | 10¹⁷ | 0.2501 | 0.2747 | 0.1320 | −0.01427 | 0.03934 | −0.02948 | −0.43 |
| 900 | 10¹⁹ | 0.2490 | 0.2740 | 0.1314 | −0.01443 | 0.03893 | −0.02990 | −0.44 |
| 900 | 10²⁰ | 0.2391 | 0.2671 | 0.1265 | −0.01579 | 0.03524 | −0.03356 | −0.53 |

### Limits

A mass's error bar is its largest change when a tenth of the k-points is left out of the fit. That covers the sampling alone, and not the functional or the model. Along (−0.01, −0.01, 1.00) the holes' mass is over 3, so their motion that way would be by hopping, and band transport's values along it aren't to be believed. Along (0.52, 0.82, −0.25) the electrons' mass is over 3, so their motion that way would be by hopping, and band transport's values along it aren't to be believed. Spin–orbit coupling is left out of F1-16, though heavy elements make up much of a band edge in the run that relaxed the cell, so that side's mass is uncertain. No Boltzmann mobility is given. It would need the static permittivity and the elastic constants of this cell from DFT. Whether the crystal can be doped is a question for its defects.

## Thermoelectric transport in K7Na7Tl7Ag7Hg8O18 (F1-16)

The bands are VASP's, in r²SCAN, with a Hubbard U where the polymorph has one.

The values are those of state F1-16, which stands for the polymorph. The bands, and any rates of scattering, are those of the calculation of the carriers.

### From the bands alone

The Seebeck coefficient S is the mean entropy that a carrier takes with it, over its charge. It depends on how the time between collisions changes with energy, and not on its size, so with few carriers, all of one kind, the bands nearly settle it. Rigid bands are filled to each doping. Two simple models show how much it hangs on the scattering: one time for all carriers, and a rate in proportion to the density of states, as sound waves give. σ/τ is the conductivity for each second of that one time. A mean S is tr(σS)/tr σ, in which each direction counts by its conductivity, so off-diagonal terms can put it outside the three entries shown. The second model's rate can turn the sign of S, which is that model's doing and no prediction. Where heat excites about as many carriers as the doping gives, electrons and holes cancel in S, which then hangs on the gap and on the ratio of their times.

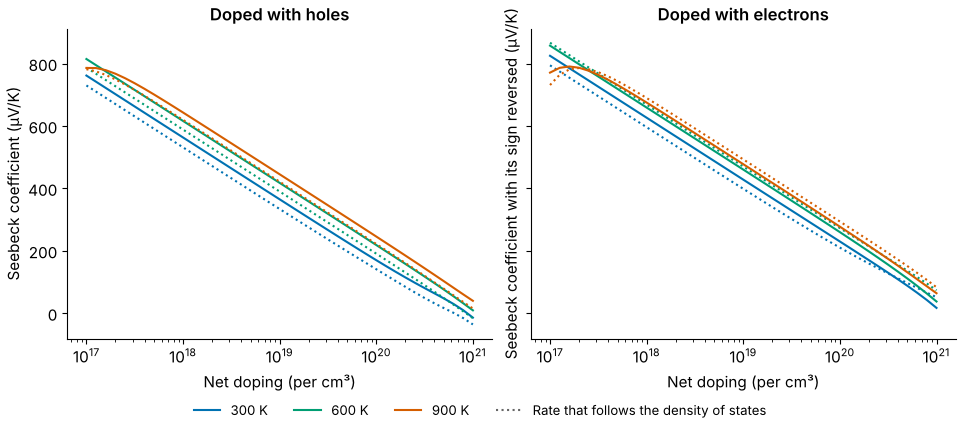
The Seebeck coefficient of K7Na7Tl7Ag7Hg8O18 (F1-16) from its bands alone, for grains side by side. Solid lines give every carrier the same time between collisions, and dotted ones a rate of scattering in proportion to the density of states.

With holes, BoltzTraP2's sums give the following, with S in μV/K:

| T (K) | Net doping per cm³ | Fermi level into the band (eV) | S xx | S yy | S zz | Mean S | Mean S in the second model | σ/τ (S/(m s)) |
| --- | --- | --- | --- | --- | --- | --- | --- | --- |
| 300 | 10¹⁷ | −0.174 | +754 | +766 | +800 | +761 | +730 | 1.77×10¹⁵ |
| 300 | 3×10¹⁷ | −0.146 | +660 | +671 | +705 | +667 | +635 | 5.31×10¹⁵ |
| 300 | 10¹⁸ | −0.114 | +556 | +568 | +602 | +563 | +531 | 1.77×10¹⁶ |
| 300 | 3×10¹⁸ | −0.086 | +461 | +473 | +508 | +468 | +437 | 5.29×10¹⁶ |
| 300 | 10¹⁹ | −0.054 | +357 | +370 | +407 | +365 | +334 | 1.76×10¹⁷ |
| 300 | 3×10¹⁹ | −0.023 | +263 | +276 | +319 | +271 | +241 | 5.19×10¹⁷ |
| 300 | 10²⁰ | +0.016 | +159 | +175 | +236 | +170 | +141 | 1.64×10¹⁸ |
| 300 | 3×10²⁰ | +0.068 | +66 | +91 | +168 | +84 | +53 | 4.21×10¹⁸ |
| 300 | 10²¹ | +0.164 | −30 | −14 | +43 | −14 | −36 | 7.00×10¹⁸ |
| 600 | 10¹⁷ | −0.400 | +802 | +818 | +904 | +814 | +787 | 1.24×10¹⁵ |
| 600 | 3×10¹⁷ | −0.343 | +707 | +723 | +809 | +720 | +692 | 3.71×10¹⁵ |
| 600 | 10¹⁸ | −0.281 | +603 | +619 | +705 | +616 | +588 | 1.24×10¹⁶ |
| 600 | 3×10¹⁸ | −0.224 | +508 | +525 | +611 | +521 | +494 | 3.70×10¹⁶ |
| 600 | 10¹⁹ | −0.161 | +404 | +421 | +507 | +418 | +390 | 1.23×10¹⁷ |
| 600 | 3×10¹⁹ | −0.103 | +309 | +326 | +413 | +323 | +295 | 3.63×10¹⁷ |
| 600 | 10²⁰ | −0.035 | +205 | +222 | +310 | +218 | +191 | 1.15×10¹⁸ |
| 600 | 3×10²⁰ | +0.038 | +107 | +124 | +216 | +122 | +94 | 2.97×10¹⁸ |
| 600 | 10²¹ | +0.153 | +4 | 0 | +120 | +9 | −16 | 5.37×10¹⁸ |
| 900 | 10¹⁷ | −0.643 | +784 | +812 | +437 | +786 | +782 | 9.18×10¹⁴ |
| 900 | 3×10¹⁷ | −0.561 | +732 | +743 | +774 | +741 | +719 | 2.60×10¹⁵ |
| 900 | 10¹⁸ | −0.468 | +633 | +642 | +739 | +643 | +619 | 8.60×10¹⁵ |
| 900 | 3×10¹⁸ | −0.382 | +539 | +547 | +651 | +549 | +525 | 2.58×10¹⁶ |
| 900 | 10¹⁹ | −0.288 | +435 | +444 | +548 | +445 | +421 | 8.55×10¹⁶ |
| 900 | 3×10¹⁹ | −0.202 | +340 | +349 | +453 | +350 | +326 | 2.53×10¹⁷ |
| 900 | 10²⁰ | −0.104 | +236 | +243 | +350 | +246 | +222 | 8.06×10¹⁷ |
| 900 | 3×10²⁰ | −0.005 | +140 | +145 | +255 | +149 | +125 | 2.12×10¹⁸ |
| 900 | 10²¹ | +0.133 | +38 | +24 | +156 | +40 | +15 | 4.29×10¹⁸ |

With four different tenths of the k-points left out of the fit, the mean S at 300 K and 10¹⁹ holes per cm³ is +364.6, +364.6, +364.9 and +363.7.

With electrons, BoltzTraP2's sums give the following, with S in μV/K:

| T (K) | Net doping per cm³ | Fermi level into the band (eV) | S xx | S yy | S zz | Mean S | Mean S in the second model | σ/τ (S/(m s)) |
| --- | --- | --- | --- | --- | --- | --- | --- | --- |
| 300 | 10¹⁷ | −0.194 | −803 | −833 | −838 | −825 | −794 | 1.21×10¹⁵ |
| 300 | 3×10¹⁷ | −0.165 | −708 | −739 | −743 | −730 | −699 | 3.62×10¹⁵ |
| 300 | 10¹⁸ | −0.134 | −605 | −635 | −639 | −626 | −596 | 1.21×10¹⁶ |
| 300 | 3×10¹⁸ | −0.106 | −510 | −540 | −545 | −532 | −501 | 3.62×10¹⁶ |
| 300 | 10¹⁹ | −0.074 | −406 | −437 | −441 | −428 | −399 | 1.20×10¹⁷ |
| 300 | 3×10¹⁹ | −0.045 | −311 | −342 | −346 | −333 | −306 | 3.57×10¹⁷ |
| 300 | 10²⁰ | −0.011 | −206 | −238 | −242 | −230 | −210 | 1.15×10¹⁸ |
| 300 | 3×10²⁰ | +0.027 | −107 | −141 | −144 | −134 | −131 | 3.11×10¹⁸ |
| 300 | 10²¹ | +0.096 | +18 | −22 | −17 | −17 | −51 | 6.73×10¹⁸ |
| 600 | 10¹⁷ | −0.436 | −837 | −863 | −862 | −857 | −867 | 8.19×10¹⁴ |
| 600 | 3×10¹⁷ | −0.379 | −742 | −769 | −767 | −763 | −772 | 2.46×10¹⁵ |
| 600 | 10¹⁸ | −0.317 | −638 | −665 | −664 | −659 | −668 | 8.19×10¹⁵ |
| 600 | 3×10¹⁸ | −0.260 | −544 | −570 | −569 | −564 | −574 | 2.46×10¹⁶ |
| 600 | 10¹⁹ | −0.197 | −440 | −466 | −465 | −460 | −470 | 8.16×10¹⁶ |
| 600 | 3×10¹⁹ | −0.140 | −345 | −371 | −370 | −365 | −375 | 2.43×10¹⁷ |
| 600 | 10²⁰ | −0.074 | −239 | −266 | −264 | −260 | −273 | 7.86×10¹⁷ |
| 600 | 3×10²⁰ | −0.008 | −139 | −166 | −163 | −160 | −180 | 2.16×10¹⁸ |
| 600 | 10²¹ | +0.096 | −19 | −44 | −33 | −37 | −73 | 4.91×10¹⁸ |
| 900 | 10¹⁷ | −0.685 | −733 | −652 | −861 | −771 | −731 | 6.75×10¹⁴ |
| 900 | 3×10¹⁷ | −0.602 | −751 | −755 | −778 | −767 | −775 | 1.87×10¹⁵ |
| 900 | 10¹⁸ | −0.509 | −662 | −678 | −676 | −675 | −689 | 6.17×10¹⁵ |
| 900 | 3×10¹⁸ | −0.424 | −568 | −586 | −581 | −581 | −596 | 1.85×10¹⁶ |
| 900 | 10¹⁹ | −0.330 | −465 | −482 | −477 | −477 | −493 | 6.15×10¹⁶ |
| 900 | 3×10¹⁹ | −0.244 | −370 | −387 | −382 | −382 | −398 | 1.83×10¹⁷ |
| 900 | 10²⁰ | −0.147 | −265 | −282 | −276 | −277 | −294 | 5.94×10¹⁷ |
| 900 | 3×10²⁰ | −0.051 | −168 | −184 | −176 | −179 | −197 | 1.65×10¹⁸ |
| 900 | 10²¹ | +0.085 | −65 | −69 | −54 | −64 | −83 | 3.97×10¹⁸ |

With four different tenths of the k-points left out of the fit, the mean S at 300 K and 10¹⁹ electrons per cm³ is −428.3, −428.3, −428.2 and −428.0.

### Limits

The error bar on a Seebeck coefficient from the bands alone is its largest change when a tenth of the k-points is left out of the fit. That covers the sampling alone, and not the functional or the model. Along (−0.01, −0.01, 1.00) the holes' mass is over 3, so their motion that way would be by hopping, and band transport's values along it aren't to be believed. Along (0.52, 0.82, −0.25) the electrons' mass is over 3, so their motion that way would be by hopping, and band transport's values along it aren't to be believed. Spin–orbit coupling is left out of F1-16, though heavy elements make up much of a band edge in the run that relaxed the cell, so that side's mass is uncertain. No power factor is given. It would need the static permittivity and the elastic constants of this cell from DFT. The bands are taken as rigid, and as they are at 0 K. Whether the crystal can be doped so far, or survives these temperatures, isn't decided here.
